# Simulated properties of V3Sn5ClO12, polymorph F2

The nominal charges in V3Sn5ClO12 are V +5, Sn +2, Cl -1 and O -2. A structure search gave the polymorphs and their orderings their names. “The learned potential” is the interatomic potential of that search. Our DFT code, like VASP, is a plane-wave DFT code. These logs supplement a report on the compound, whose other calculations supply the inputs that aren't derived here.

F2-1, one ordering of polymorph F2, as partly relaxed in r²SCAN+rVV10 with no U, in fractional coordinates:
P1; a 6.235, b 7.329, c 12.776, α 98.8, β 97.0, γ 102.1
V 0.643 0.117 0.430
V 0.732 0.044 0.866
V 0.946 0.435 0.288
V 0.401 0.681 0.908
V 0.120 0.390 0.068
V 0.419 0.426 0.285
Sn 0.897 0.674 0.902
Sn 0.286 0.962 0.164
Sn 0.012 0.340 0.691
Sn 0.620 0.394 0.069
Sn 0.353 0.771 0.621
Sn 0.789 0.972 0.167
Sn 0.163 0.187 0.438
Sn 0.516 0.338 0.692
Sn 0.233 0.051 0.868
Sn 0.854 0.783 0.619
Cl 0.073 0.840 0.383
Cl 0.727 0.496 0.437
O 0.190 0.523 0.212
O 0.418 0.869 0.797
O 0.797 0.506 0.659
O 0.214 0.445 0.394
O 0.705 0.855 0.966
O 0.388 0.537 0.021
O 0.029 0.194 0.942
O 0.740 0.183 0.743
O 0.855 0.255 0.135
O 0.446 0.178 0.538
O 0.865 0.171 0.326
O 0.111 0.537 0.832
O 0.686 0.526 0.225
O 0.922 0.874 0.797
O 0.287 0.481 0.637
O 0.208 0.858 0.974
O 0.903 0.539 0.028
O 0.543 0.189 0.938
O 0.234 0.182 0.737
O 0.346 0.248 0.132
O 0.925 0.181 0.537
O 0.394 0.169 0.326
O 0.587 0.525 0.835
O 0.584 0.891 0.404
V has 5 or 6 Cl/O at 1.59–2.51 Å; Sn has 2 to 6 Cl/O at 2.01–2.80 Å.
By those neighbours, the V polyhedra share corners and edges with one another and form sheets; the Sn polyhedra share corners and edges with one another and form a three-dimensional network. All the bonds between cations and anions together form a three-dimensional network.

F2-5, an ordering of polymorph F2, as partly relaxed in r²SCAN+rVV10 with no U, in fractional coordinates:
P1; a 6.245, b 7.316, c 12.803, α 98.4, β 96.9, γ 101.9
V 0.644 0.120 0.430
V 0.735 0.055 0.866
V 0.943 0.433 0.285
V 0.233 0.057 0.866
V 0.116 0.378 0.064
V 0.417 0.428 0.283
Sn 0.901 0.683 0.903
Sn 0.288 0.963 0.171
Sn 0.010 0.339 0.690
Sn 0.617 0.384 0.067
Sn 0.354 0.777 0.621
Sn 0.402 0.688 0.905
Sn 0.791 0.967 0.172
Sn 0.162 0.188 0.437
Sn 0.512 0.335 0.690
Sn 0.856 0.786 0.625
Cl 0.074 0.842 0.384
Cl 0.724 0.500 0.435
O 0.183 0.520 0.208
O 0.422 0.875 0.794
O 0.792 0.504 0.658
O 0.212 0.446 0.391
O 0.712 0.862 0.968
O 0.385 0.533 0.024
O 0.036 0.197 0.943
O 0.739 0.185 0.742
O 0.854 0.249 0.133
O 0.443 0.179 0.538
O 0.864 0.172 0.327
O 0.099 0.532 0.831
O 0.684 0.522 0.221
O 0.924 0.881 0.800
O 0.287 0.487 0.640
O 0.209 0.864 0.968
O 0.899 0.533 0.024
O 0.532 0.182 0.935
O 0.235 0.186 0.741
O 0.344 0.246 0.132
O 0.927 0.183 0.537
O 0.395 0.170 0.326
O 0.592 0.527 0.834
O 0.586 0.895 0.405
V has 5 or 6 Cl/O at 1.59–2.53 Å; Sn has 2 to 6 Cl/O at 2.02–2.89 Å.
By those neighbours, the V polyhedra share corners and edges with one another and form chains; the Sn polyhedra share corners and edges with one another and form a three-dimensional network. All the bonds between cations and anions together form a three-dimensional network.

A calculation below may use another cell or other axes, or relax the structure again.

## Magnetism of V3Sn5ClO12, polymorph F2

These runs look for the magnetic ground state. They fix a Hubbard U, try several fillings of the open shells, and go on to compare spin orders where there are any to compare.

Starting structure, polymorph F2 (state F2-1), from a relaxation in r²SCAN+rVV10 that didn't meet its tolerances
atoms  volume (Å³ an atom)
42     13.265

Our DFT code, linear response in r²SCAN+U, polymorph F2, in a first state, with U in = V 4.0 eV, cell repeated 2×1×1
Crystal: 84 atoms, lattice volume = 1114.270 Å³
V (atom 26 and its equivalents): n₀ = 3.2027, χ₀ = -0.3906 eV⁻¹, χ = -0.1227 eV⁻¹, U = 5.593 eV
V (atom 27 and its equivalents): n₀ = 3.1255, χ₀ = -0.2090 eV⁻¹, χ = -0.1086 eV⁻¹, U = 4.421 eV
V (atom 28 and its equivalents): n₀ = 3.1644, χ₀ = -0.2950 eV⁻¹, χ = -0.1192 eV⁻¹, U = 4.923 eV
V (atom 29 and its equivalents): n₀ = 3.1424, χ₀ = -0.2417 eV⁻¹, χ = -0.1113 eV⁻¹, U = 4.834 eV
V (atom 30 and its equivalents): n₀ = 3.1372, χ₀ = -0.8241 eV⁻¹, χ = -0.1262 eV⁻¹, U = 6.614 eV
V (atom 31 and its equivalents): n₀ = 3.1675, χ₀ = -0.4224 eV⁻¹, χ = -0.1220 eV⁻¹, U = 5.688 eV

Our DFT code, linear response in r²SCAN+U, polymorph F2, in the lowest state of an earlier search, with U in = V 5.35 eV, cell repeated 2×1×1
Crystal: 84 atoms, lattice volume = 1114.270 Å³
V (atom 26 and its equivalents): n₀ = 3.1613, χ₀ = -0.3764 eV⁻¹, χ = -0.1217 eV⁻¹, U = 5.563 eV
V (atom 27 and its equivalents): n₀ = 3.0772, χ₀ = -0.1897 eV⁻¹, χ = -0.1048 eV⁻¹, U = 4.268 eV
V (atom 28 and its equivalents): n₀ = 3.1179, χ₀ = -0.2196 eV⁻¹, χ = -0.1128 eV⁻¹, U = 4.309 eV
V (atom 29 and its equivalents): n₀ = 3.0986, χ₀ = -0.1972 eV⁻¹, χ = -0.1056 eV⁻¹, U = 4.402 eV
V (atom 30 and its equivalents): n₀ = 3.1162, χ₀ = -0.1992 eV⁻¹, χ = -0.1057 eV⁻¹, U = 4.442 eV
V (atom 31 and its equivalents): n₀ = 3.1272, χ₀ = -0.2207 eV⁻¹, χ = -0.1121 eV⁻¹, U = 4.386 eV

Our DFT code, linear response in r²SCAN+U, polymorph F2, in the lowest state of the search below, with U in = V 4.56 eV, cell repeated 2×1×1
Crystal: 84 atoms, lattice volume = 1114.270 Å³
V (atom 26 and its equivalents): n₀ = 3.1850, χ₀ = -0.3822 eV⁻¹, χ = -0.1223 eV⁻¹, U = 5.562 eV
V (atom 27 and its equivalents): n₀ = 3.1056, χ₀ = -0.1986 eV⁻¹, χ = -0.1069 eV⁻¹, U = 4.320 eV
V (atom 28 and its equivalents): n₀ = 3.1470, χ₀ = -0.2455 eV⁻¹, χ = -0.1156 eV⁻¹, U = 4.565 eV
V (atom 29 and its equivalents): n₀ = 3.1258, χ₀ = -0.2137 eV⁻¹, χ = -0.1083 eV⁻¹, U = 4.552 eV
V (atom 30 and its equivalents): n₀ = 3.1401, χ₀ = -0.2935 eV⁻¹, χ = -0.1125 eV⁻¹, U = 5.449 eV
V (atom 31 and its equivalents): n₀ = 3.1551, χ₀ = -0.2717 eV⁻¹, χ = -0.1158 eV⁻¹, U = 4.924 eV



Occupation-matrix control in r²SCAN+U, polymorph F2, V with 1 electrons on one of the cell's six V ions, over which the whole cell's energy is shared, while the others start as they last ended: 5 of 5 starts converged (the shell has 5 high-spin fillings), and the lowest 5 are listed
start            above lowest (eV an ion)  gap (eV)  moments (μB)
↑ z2, ↓ none     0.0000                    0.00      O |m| 0.00 to 0.18 V |m| 0.78 to 1.55
↑ yz, ↓ none     0.0001                    0.00      O |m| 0.00 to 0.18 V |m| 0.79 to 1.55
↑ x2-y2, ↓ none  0.0001                    0.00      O |m| 0.00 to 0.18 V |m| 0.79 to 1.55
↑ xz, ↓ none     1.1187                    0.00      O |m| 0.00 to 0.18 V |m| 0.37 to 1.55
↑ xy, ↓ none     1.1187                    0.00      O |m| 0.00 to 0.18 V |m| 0.38 to 1.55

Occupation-matrix control in r²SCAN+U, polymorph F2, V with 0 electrons on five of the cell's six V ions, over which the whole cell's energy is shared, while the others start as they last ended: 1 of 1 starts converged (the shell has 1 high-spin filling), and the lowest 1 are listed. Heights are counted from the state that the search began with, which lies below them all
start           above lowest (eV an ion)  gap (eV)  moments (μB)
↑ none, ↓ none  0.3121                    0.00      O |m| 0.00 to 0.18 V |m| 0.00 to 1.55

Our DFT code, U-ramping in r²SCAN+U, polymorph F2 (some columns)
ramp step   1: up U = 0.0000 eV  F+E_penalty+E_count = -93721.14786949 eV  (n_scf = 36, accepted)
ramp step   2: up U = 0.2500 eV  F+E_penalty+E_count = -93720.12161048 eV  (n_scf = 17, accepted)
ramp step   3: up U = 0.5000 eV  F+E_penalty+E_count = -93719.10572636 eV  (n_scf = 19, accepted)
ramp step   4: up U = 1.0000 eV  F+E_penalty+E_count = -93717.10326416 eV  (n_scf = 21, accepted)
ramp step   5: up U = 1.5000 eV  F+E_penalty+E_count = -93715.13844359 eV  (n_scf = 23, accepted)
ramp step   6: up U = 2.2500 eV  F+E_penalty+E_count = -93712.26225760 eV  (n_scf = 30, accepted)
ramp step   7: up U = 3.0000 eV  F+E_penalty+E_count = -93709.48496395 eV  (n_scf = 40, rejected: om_jump)
ramp step   8: up U = 2.6250 eV  F+E_penalty+E_count = -93710.85924770 eV  (n_scf = 34, accepted)
ramp step   9: up U = 3.0000 eV  F+E_penalty+E_count = -93709.48496395 eV  (n_scf = 36, accepted)
ramp step  10: up U = 3.7500 eV  F+E_penalty+E_count = -93706.81588415 eV  (n_scf = 42, accepted)
ramp step  11: up U = 4.5000 eV  F+E_penalty+E_count = -93704.28122651 eV  (n_scf = 46, rejected: om_jump)
ramp step  12: up U = 4.1250 eV  F+E_penalty+E_count = -93705.52680735 eV  (n_scf = 43, rejected: om_jump)
ramp step  13: up U = 3.9375 eV  F+E_penalty+E_count = -93706.16570349 eV  (n_scf = 36, accepted)
ramp step  14: up U = 4.1250 eV  F+E_penalty+E_count = -93705.52680735 eV  (n_scf = 42, accepted)
(the later steps, up to the full U, are left out; the next table has where the ramp ended)

The routes to the ground state at that U, polymorph F2. Each is named for its start, which the run is free to leave. The fillings tried have the nominal charge's count of electrons, or one within an electron of it. Where none of them beat the state that the search began with, an element's lowest filling is that state's
route                          E (eV)        gap (eV)  moments (μB)
lowest of all                  -93704.08258  0.0       O |m| 0.00 to 0.18 V +0.79,+1.55,+1.55,+1.51,+1.50,+1.52
each element's lowest filling  -93704.08258  0.0       O |m| 0.00 to 0.18 V +0.79,+1.55,+1.55,+1.51,+1.50,+1.52
Our code's search              -93703.92208  0.0       O |m| 0.00 to 0.18 V +0.79,+1.55,+1.55,+1.52,+0.98,+1.52
U-ramping                      -93704.08256  0.0       O |m| 0.00 to 0.18 V +0.79,+1.55,+1.55,+1.51,+1.50,+1.52

The state that goes on, after relaxation of the cell and atoms in r²SCAN+U+D4, polymorph F2
state      atoms  volume (Å³ an atom)  space group  E (eV)        gap (eV)  moments (μB)
filling 1  42     13.422               P1           -93708.80336  0.0       O |m| 0.00 to 0.20 V +0.80,+1.56,+1.56,+1.54,+1.55,+1.55

The primitive cell to which the supercells and wavevectors below refer, and its spins, polymorph F2
a =   6.2597  -0.0080  -0.0012  (Å; length 6.260)
b =  -1.5501   7.2023  -0.0281  (Å; length 7.367)
c =  -1.5564  -2.3785  12.5168  (Å; length 12.836)
element  fractional position   moment (μB)
V        0.6413 0.1119 0.4298  +0.80
V        0.7353 0.0462 0.8647  +1.56
V        0.9462 0.4387 0.2883  +1.56
V        0.4015 0.6807 0.9072  +1.54
V        0.1204 0.3920 0.0677  +1.55
V        0.4235 0.4354 0.2875  +1.55

Our DFT code, HSE06, polymorph F2, the lowest order, run in supercell 101/011/002
Crystal: 84 atoms, lattice volume = 1127.442 Å³
Magnetization: 12.0000 μB (382.0000 up, 370.0000 down)
Absolute magnetization: 23.7751 μB (∫|ρ↑−ρ↓|, with the PAW one-centre terms)
E sigma→0 (E₀):  -187079.164609 eV

Our DFT code, HSE06, polymorph F2, a rival (uuuduudddudd in 101/011/002), run in supercell 101/011/002
Crystal: 84 atoms, lattice volume = 1127.442 Å³
Magnetization: 0.0000 μB (376.0000 up, 376.0000 down)
Absolute magnetization: 23.6999 μB (∫|ρ↑−ρ↓|, with the PAW one-centre terms)
E sigma→0 (E₀):  -187079.176351 eV

That rival above the lowest order, polymorph F2. It is the closest among the orders that fit one supercell with the lowest, kept their moments before the hybrid and differ from it in the fitted pairs' alignments. The hybrid's difference is rounded to a hundredth of a meV
functional  meV a primitive cell
r²SCAN+U    1.045
HSE06       -5.870
a hybrid run here has next to no gap, so its net moment needn't follow its count of spins, and the difference can include a change of band filling

The lowest order after its own relaxation in r²SCAN+U+D4, polymorph F2. A supercell has its own k-mesh, so this energy doesn't compare with the primitive cell's
state         atoms  volume (Å³ an atom)  space group  E (eV)         gap (eV)  moments (μB)
lowest order  84     13.449               P1           -187417.58526  0.0       O |m| 0.00 to 0.19 V |m| 0.80 to 1.56



Our DFT code, the lowest of the runs with spin–orbit coupling, polymorph F2. Fully relativistic potentials give this energy a zero of its own.
r²SCAN+U gives a shell that isn't half full too little orbital moment, in an f shell by several times, so its orbital and total moments here are unreliable
Magnetization: |M| = 11.9962 μB,  M = (+11.9888, +0.1514, +0.3913) μB
E sigma→0 (E₀):  -187191.495918 eV
--- Hubbard shell moments (per corrected site; Tr N in electrons; μ in μ_B) ---
  shell 0 (V): Tr N=3.1722  μ_S=(+1.2723, +0.0160, +0.0415)  μ_L=(-0.0120, -0.0001, -0.0003)  μ=(+1.2603, +0.0159, +0.0412)
  shell 1 (V): Tr N=3.0956  μ_S=(+1.9933, +0.0251, +0.0650)  μ_L=(-0.0319, -0.0066, -0.0074)  μ=(+1.9614, +0.0185, +0.0576)
  shell 2 (V): Tr N=3.1303  μ_S=(+1.9915, +0.0251, +0.0649)  μ_L=(-0.0385, -0.0015, -0.0021)  μ=(+1.9529, +0.0236, +0.0628)
  shell 3 (V): Tr N=3.0998  μ_S=(+1.9943, +0.0252, +0.0650)  μ_L=(-0.0298, -0.0084, -0.0095)  μ=(+1.9645, +0.0168, +0.0555)
  shell 4 (V): Tr N=3.1078  μ_S=(+1.9894, +0.0251, +0.0650)  μ_L=(-0.0305, -0.0040, +0.0007)  μ=(+1.9589, +0.0211, +0.0657)
  (the other shells' lines are left out)

On the structure relaxed in HSE06+D4, polymorph F2 (84 atoms, P1, 13.08 Å³ an atom). The gaps are between the points of a coarse k-mesh, and so are upper limits
method and order          E (eV)         gap (eV)  net moment (μB)  moments (μB)
HSE06+D4, lowest order    -187099.083    0.0       12.0             O |m| 0.00 to 0.11 V |m| 0.69 to 1.51
HSE06+D4, parallel spins  -187098.90294  0.0       22.0             O |m| 0.00 to 0.10 V |m| 0.69 to 1.51

### Limits

An order is the lowest only among the collinear ones that were tried, and on the one state of the open shells that they started from. Any temperature is for classical spins with fitted couplings. For an open f shell that isn't half filled, those leave out the shell's large anisotropy, and the temperature is no prediction.

## Charges and bonding of V3Sn5ClO12 in polymorph F2

Values are for ordering F2-1 (P1) alone. It stands for 88% of this polymorph's weight at 300 K, which includes any orderings that have no DFT of their own.

Bader's analysis divides space at the surfaces across which the electron density has no gradient, so that each nucleus has a basin. The basins were found in the density of all electrons, rebuilt from the projector-augmented waves, with the weights of Yu and Trinkle in critic2. The smooth valence density was then added up in them, since a grid can't resolve the cusps at the nuclei.

The cell has 42 atoms, and these vectors in Å, which fix the axes x, y and z and all fractional coordinates: a₁ = (6.2347, 0.0011, 0.0007); a₂ = (-1.5335, 7.1670, 0.0001); a₃ = (-1.5499, -2.3201, 12.4676). The density is that of r²SCAN+rVV10 in VASP at 600 eV, on a 6×5×3 mesh of k-points, and is tabulated on a grid of 90×108×192 points. A Hubbard U − J of 2.7 eV on the d shell of V is added, as calculated in VASP for this composition, chosen within the range tried to match HSE06's moment, and the structure is kept as it was relaxed, without a U and with the relaxation's own spins. That relaxation ended with no gap. The spins are in the lowest collinear order that was found for a cell of 42 atoms, with opposed sublattices.

```
       N       E                     dE             d eps       ncg     rms          rms(c)
DAV:   1     0.147422023038E+05    0.14742E+05   -0.62994E+04 65864   0.109E+04
DAV:   2     0.687947366663E+04   -0.78627E+04   -0.67996E+04 52120   0.255E+03
DAV:   3     0.194084433375E+04   -0.49386E+04   -0.46431E+04 59560   0.100E+03
DAV:   4     0.152247982924E+03   -0.17886E+04   -0.16850E+04 82680   0.856E+02
DAV:   5    -0.427299961494E+03   -0.57955E+03   -0.52488E+03 82728   0.642E+02
DAV:   6    -0.636018197712E+03   -0.20872E+03   -0.19502E+03 84696   0.404E+02    0.758E+01
DAV:   7    -0.538348902719E+03    0.97669E+02   -0.77454E+02 85376   0.268E+02    0.465E+01
DAV:   8    -0.550097672767E+03   -0.11749E+02   -0.24850E+02 85376   0.174E+02    0.366E+01
DAV:   9    -0.557225568309E+03   -0.71279E+01   -0.98783E+01 85200   0.114E+02    0.312E+01
DAV:  10    -0.558133008005E+03   -0.90744E+00   -0.46381E+01 85296   0.100E+02    0.193E+01
DAV:  11    -0.562133092437E+03   -0.40001E+01   -0.31184E+01 84296   0.538E+01    0.199E+01
DAV:  12    -0.562413889251E+03   -0.28080E+00   -0.87713E+00 84232   0.330E+01    0.127E+01
DAV:  13    -0.563118054039E+03   -0.70416E+00   -0.23506E+00 85360   0.158E+01    0.995E+00
DAV:  14    -0.563142388646E+03   -0.24335E-01   -0.10059E+00 85272   0.136E+01    0.623E+00
DAV:  15    -0.563047043634E+03    0.95345E-01   -0.47900E-01 81424   0.778E+00    0.333E+00
DAV:  16    -0.562970812551E+03    0.76231E-01   -0.35635E-01 83424   0.887E+00    0.244E+00
DAV:  17    -0.562989633114E+03   -0.18821E-01   -0.14070E-01 84528   0.339E+00    0.244E+00
DAV:  18    -0.562990628575E+03   -0.99546E-03   -0.33946E-02 85240   0.168E+00    0.237E+00
DAV:  19    -0.562991948062E+03   -0.13195E-02   -0.12419E-02 84952   0.126E+00    0.230E+00
DAV:  20    -0.562962283674E+03    0.29664E-01   -0.81685E-02 77984   0.678E+00    0.224E+00
DAV:  21    -0.562976070535E+03   -0.13787E-01   -0.14628E-01 85032   0.441E+00    0.288E+00
DAV:  22    -0.562977040361E+03   -0.96983E-03   -0.31746E-02 81936   0.212E+00    0.263E+00
DAV:  23    -0.562975438923E+03    0.16014E-02   -0.58965E-03 84808   0.120E+00    0.242E+00
DAV:  24    -0.562969066377E+03    0.63725E-02   -0.24906E-02 82192   0.275E+00    0.124E+00
DAV:  25    -0.562970525922E+03   -0.14595E-02   -0.68883E-03 81744   0.131E+00    0.124E+00
DAV:  26    -0.562970932920E+03   -0.40700E-03   -0.29379E-03 82160   0.841E-01    0.115E+00
DAV:  27    -0.562970406037E+03    0.52688E-03   -0.51434E-03 80128   0.108E+00    0.723E-01
DAV:  28    -0.562969247808E+03    0.11582E-02   -0.45348E-03 84144   0.120E+00    0.262E-01
DAV:  29    -0.562969123078E+03    0.12473E-03   -0.23124E-03 82688   0.625E-01    0.201E-01
DAV:  30    -0.562969006524E+03    0.11655E-03   -0.13038E-03 78232   0.425E-01    0.121E-01
DAV:  31    -0.562968985558E+03    0.20966E-04   -0.37937E-04 63752   0.394E-01    0.763E-02
DAV:  32    -0.562968997396E+03   -0.11838E-04   -0.23459E-04 50992   0.427E-01    0.597E-02
DAV:  33    -0.562969087916E+03   -0.90521E-04   -0.38523E-04 62952   0.261E-01    0.516E-02
DAV:  34    -0.562969101743E+03   -0.13826E-04   -0.17906E-04 63256   0.170E-01    0.605E-02
DAV:  35    -0.562969111577E+03   -0.98341E-05   -0.18424E-05 35080   0.857E-02
   1 F= -.56296911E+03 E0= -.56295497E+03  d E =-.282840E-01  mag=     6.6536
```

This is critic2's table, with the atoms in order of atomic number. Volumes are in bohr³, each of 0.14818 Å³. The last column has the valence electrons in each basin, and the columns cp, ncp and mult, which label the sites, aren't used. Nor are Pop and Lap, the sums of the whole density and its Laplacian, which the cusps spoil.

```
* Integrated atomic properties
# Integrable properties 1 to 4
# Id   cp   ncp   Name  Z   mult     Volume            Pop             Lap          electrons
  1    1    1      O    8   --   8.96496513E+01  9.19323892E+00 -9.58798475E-01  7.21230355E+00
  2    2    2      O    8   --   8.34586561E+01  9.36375247E+00  3.91440985E-02  7.33351330E+00
  3    3    3      O    8   --   8.34531490E+01  9.28880076E+00 -1.15985366E+00  7.31815590E+00
  4    4    4      O    8   --   9.24149691E+01  9.23520141E+00  5.13212742E-01  7.25006855E+00
  5    5    5      O    8   --   8.58677781E+01  9.26928645E+00  1.38385229E+00  7.31101683E+00
  6    6    6      O    8   --   9.06992173E+01  9.41662305E+00 -3.35316234E-02  7.27747015E+00
  7    7    7      O    8   --   8.70438767E+01  9.29967655E+00 -7.89909592E-01  7.27347126E+00
  8    8    8      O    8   --   9.15855696E+01  9.27425265E+00  1.66279403E+00  7.30413939E+00
  9    9    9      O    8   --   8.03874852E+01  9.32289395E+00 -4.22465051E+00  7.31499408E+00
  10   10   10     O    8   --   9.07707296E+01  9.31709642E+00 -1.75147351E-01  7.28142601E+00
  11   11   11     O    8   --   7.93558898E+01  9.28063173E+00 -4.22998111E+00  7.30423531E+00
  12   12   12     O    8   --   8.46513895E+01  9.34225343E+00  8.55236457E-01  7.28447327E+00
  13   13   13     O    8   --   9.32777711E+01  9.26511018E+00 -8.29739129E+00  7.27209541E+00
  14   14   14     O    8   --   7.96873030E+01  9.33953954E+00 -1.26245191E+00  7.32821686E+00
  15   15   15     O    8   --   8.90643053E+01  9.35464905E+00  1.24130910E+00  7.31531275E+00
  16   16   16     O    8   --   8.43160135E+01  9.32414703E+00  1.62933503E-01  7.31520761E+00
  17   17   17     O    8   --   9.00503366E+01  9.29076210E+00  2.86105624E-01  7.29873172E+00
  18   18   18     O    8   --   8.48091659E+01  9.29233886E+00  8.15320268E-01  7.28827315E+00
  19   19   19     O    8   --   8.98276471E+01  9.28698453E+00  2.70446245E-01  7.30957640E+00
  20   20   20     O    8   --   8.08192500E+01  9.33240837E+00 -2.03222768E+00  7.32438626E+00
  21   21   21     O    8   --   9.03441527E+01  9.26493699E+00 -1.56179877E+00  7.28298341E+00
  22   22   22     O    8   --   7.90496479E+01  9.25932799E+00 -1.33058341E+00  7.30207179E+00
  23   23   23     O    8   --   8.50623398E+01  9.29033327E+00 -7.86030550E-01  7.29699555E+00
  24   24   24     O    8   --   1.09609179E+02  8.82106996E+00 -8.90909868E-01  6.86578084E+00
  25   25   25     Cl   17  --   1.65544351E+02  1.71542209E+01  2.68993597E-01  7.65719008E+00
  26   26   26     Cl   17  --   1.46583368E+02  1.72239937E+01 -5.19061283E-01  7.68972805E+00
  27   27   27     V    23  --   5.18417772E+01  2.01079421E+01  4.42839950E-01  1.08931139E+01
  28   28   28     V    23  --   5.34802741E+01  2.10350270E+01  9.83929764E+00  1.09878793E+01
  29   29   29     V    23  --   5.66779509E+01  2.22110306E+01 -5.89906250E-02  1.10424923E+01
  30   30   30     V    23  --   5.32910566E+01  2.02303193E+01 -1.45005099E-01  1.09882643E+01
  31   31   31     V    23  --   5.13175650E+01  2.39698571E+01  8.43124639E-01  1.09225271E+01
  32   32   32     V    23  --   5.84567756E+01  2.09209948E+01  1.38922322E+00  1.10330174E+01
  33   33   33     Sn   50  --   6.79706967E+01  4.68259421E+01 -7.35323795E-01  1.14756068E+01
  34   34   34     Sn   50  --   1.51460688E+02  4.70940799E+01  1.54295519E+01  1.27510696E+01
  35   35   35     Sn   50  --   6.72427090E+01  4.64225627E+01  4.62119893E-01  1.14442670E+01
  36   36   36     Sn   50  --   6.75119672E+01  4.56164067E+01 -4.87178086E+00  1.14645438E+01
  37   37   37     Sn   50  --   1.60493046E+02  4.74933496E+01 -3.61505146E-01  1.28620504E+01
  38   38   38     Sn   50  --   1.55160054E+02  1.65809464E+02 -5.95426599E+00  1.27817950E+01
  39   39   39     Sn   50  --   7.31036834E+01  4.64567613E+01  2.10125710E-02  1.15719991E+01
  40   40   40     Sn   50  --   6.70375838E+01  4.55456837E+01 -3.25574604E-01  1.14426911E+01
  41   41   41     Sn   50  --   6.80271754E+01  4.57595522E+01 -1.00312278E-01  1.14755127E+01
  42   42   42     Sn   50  --   1.49277155E+02  4.75997545E+01  4.87856773E+00  1.28513549E+01
------------------------------------------------------------------------------------------------
  Sum                            3.75973335E+03  9.70202258E+02 -9.85060922E-11  3.76000002E+02
```

critic2 took 5.2 s, reading the grids included, with 16 threads (AMD EPYC).

The basins hold 376.000 of the cell's 376 valence electrons, and fill 557.14 of its 557.13 Å³. An atom's charge is the valence count that the calculation gives it, less the electrons N in its basin. Its radius is that of a sphere of the basin's volume.

The moments are sums of VASP's spin density in soft-edged spheres round the atoms, as large as can be without overlapping (radii O 0.72 Å, V 0.72 Å). They miss the spin between the spheres, so they can lie below VASP's projected moments.

| Site | Atoms | Fractional position | Valence | N | Charge (e) | Volume (Å³) | Radius (Å) | Moment in a sphere (μB) |
| --- | --- | --- | --- | --- | --- | --- | --- | --- |
| V1 | 1 | 0.643 0.117 0.430 | 13 | 10.893 | +2.107 | 7.68 | 1.22 | +0.73 |
| V2 | 1 | 0.732 0.044 0.866 | 13 | 10.988 | +2.012 | 7.92 | 1.24 | +1.26 |
| V3 | 1 | 0.946 0.435 0.288 | 13 | 11.043 | +1.957 | 8.40 | 1.26 | -1.24 |
| V4 | 1 | 0.401 0.681 0.908 | 13 | 10.988 | +2.012 | 7.90 | 1.24 | +1.25 |
| V5 | 1 | 0.120 0.390 0.068 | 13 | 10.922 | +2.078 | 7.60 | 1.22 | +1.14 |
| V6 | 1 | 0.419 0.426 0.285 | 13 | 11.033 | +1.967 | 8.66 | 1.27 | +1.22 |
| Sn1 | 1 | 0.897 0.674 0.902 | 14 | 11.476 | +2.524 | 10.07 | 1.34 | +0.01 |
| Sn2 | 1 | 0.286 0.962 0.164 | 14 | 12.751 | +1.249 | 22.44 | 1.75 | 0.00 |
| Sn3 | 1 | 0.012 0.340 0.691 | 14 | 11.444 | +2.556 | 9.96 | 1.33 | 0.00 |
| Sn4 | 1 | 0.620 0.394 0.069 | 14 | 11.464 | +2.536 | 10.00 | 1.34 | +0.01 |
| Sn5 | 1 | 0.353 0.771 0.621 | 14 | 12.862 | +1.138 | 23.78 | 1.78 | 0.00 |
| Sn6 | 1 | 0.789 0.972 0.167 | 14 | 12.782 | +1.218 | 22.99 | 1.76 | 0.00 |
| Sn7 | 1 | 0.163 0.187 0.438 | 14 | 11.572 | +2.428 | 10.83 | 1.37 | +0.01 |
| Sn8 | 1 | 0.516 0.338 0.692 | 14 | 11.443 | +2.557 | 9.93 | 1.33 | 0.00 |
| Sn9 | 1 | 0.233 0.051 0.868 | 14 | 11.476 | +2.524 | 10.08 | 1.34 | +0.01 |
| Sn10 | 1 | 0.854 0.783 0.619 | 14 | 12.851 | +1.149 | 22.12 | 1.74 | 0.00 |
| Cl1 | 1 | 0.073 0.840 0.383 | 7 | 7.657 | -0.657 | 24.53 | 1.80 | 0.00 |
| Cl2 | 1 | 0.727 0.496 0.437 | 7 | 7.690 | -0.690 | 21.72 | 1.73 | 0.00 |
| O1 | 1 | 0.190 0.523 0.212 | 6 | 7.212 | -1.212 | 13.28 | 1.47 | -0.03 |
| O2 | 1 | 0.418 0.869 0.797 | 6 | 7.333 | -1.333 | 12.37 | 1.43 | -0.01 |
| O3 | 1 | 0.797 0.506 0.659 | 6 | 7.318 | -1.318 | 12.37 | 1.43 | 0.00 |
| O4 | 1 | 0.214 0.445 0.394 | 6 | 7.250 | -1.250 | 13.69 | 1.48 | 0.00 |
| O5 | 1 | 0.705 0.855 0.966 | 6 | 7.311 | -1.311 | 12.72 | 1.45 | -0.02 |
| O6 | 1 | 0.388 0.537 0.021 | 6 | 7.277 | -1.277 | 13.44 | 1.47 | -0.02 |
| O7 | 1 | 0.029 0.194 0.942 | 6 | 7.274 | -1.274 | 12.90 | 1.45 | -0.02 |
| O8 | 1 | 0.740 0.183 0.743 | 6 | 7.304 | -1.304 | 13.57 | 1.48 | -0.01 |
| O9 | 1 | 0.855 0.255 0.135 | 6 | 7.315 | -1.315 | 11.91 | 1.42 | +0.01 |
| O10 | 1 | 0.446 0.178 0.538 | 6 | 7.281 | -1.281 | 13.45 | 1.48 | 0.00 |
| O11 | 1 | 0.865 0.171 0.326 | 6 | 7.304 | -1.304 | 11.76 | 1.41 | +0.01 |
| O12 | 1 | 0.111 0.537 0.832 | 6 | 7.285 | -1.285 | 12.54 | 1.44 | -0.01 |
| O13 | 1 | 0.686 0.526 0.225 | 6 | 7.272 | -1.272 | 13.82 | 1.49 | 0.00 |
| O14 | 1 | 0.922 0.874 0.797 | 6 | 7.328 | -1.328 | 11.81 | 1.41 | 0.00 |
| O15 | 1 | 0.287 0.481 0.637 | 6 | 7.315 | -1.315 | 13.20 | 1.47 | 0.00 |
| O16 | 1 | 0.208 0.858 0.974 | 6 | 7.315 | -1.315 | 12.49 | 1.44 | +0.01 |
| O17 | 1 | 0.903 0.539 0.028 | 6 | 7.299 | -1.299 | 13.34 | 1.47 | 0.00 |
| O18 | 1 | 0.543 0.189 0.938 | 6 | 7.288 | -1.288 | 12.57 | 1.44 | +0.01 |
| O19 | 1 | 0.234 0.182 0.737 | 6 | 7.310 | -1.310 | 13.31 | 1.47 | +0.01 |
| O20 | 1 | 0.346 0.248 0.132 | 6 | 7.324 | -1.324 | 11.98 | 1.42 | -0.01 |
| O21 | 1 | 0.925 0.181 0.537 | 6 | 7.283 | -1.283 | 13.39 | 1.47 | -0.01 |
| O22 | 1 | 0.394 0.169 0.326 | 6 | 7.302 | -1.302 | 11.71 | 1.41 | -0.01 |
| O23 | 1 | 0.587 0.525 0.835 | 6 | 7.297 | -1.297 | 12.60 | 1.44 | +0.01 |
| O24 | 1 | 0.584 0.891 0.404 | 6 | 6.866 | -0.866 | 16.24 | 1.57 | -0.12 |

For an error bar the charges were found again in r²SCAN+U with lighter settings: 500 eV, a 2×2×1 mesh, a grid of 80×90×160 points and no rVV10.

```
* Integrated atomic properties
# Integrable properties 1 to 4
# Id   cp   ncp   Name  Z   mult     Volume            Pop             Lap          electrons
  1    1    1      O    8   --   8.91643529E+01  9.41846730E+00  1.60155941E-01  7.19952140E+00
  2    2    2      O    8   --   8.33242230E+01  9.26135846E+00  6.03131169E-01  7.33485678E+00
  3    3    3      O    8   --   8.31930356E+01  9.23859296E+00  7.36421557E-01  7.31651414E+00
  4    4    4      O    8   --   9.23882310E+01  9.53529409E+00 -2.94712868E+00  7.24668388E+00
  5    5    5      O    8   --   8.55338821E+01  9.25768799E+00 -3.01646750E-01  7.30730894E+00
  6    6    6      O    8   --   9.03488567E+01  9.22306445E+00 -7.12745702E-01  7.26601884E+00
  7    7    7      O    8   --   8.68387815E+01  9.19682080E+00  2.40879076E-02  7.26641097E+00
  8    8    8      O    8   --   9.14067866E+01  9.27817770E+00 -1.91039521E-01  7.30205237E+00
  9    9    9      O    8   --   8.00729068E+01  9.27420082E+00  1.59571478E-01  7.31510960E+00
  10   10   10     O    8   --   9.03117924E+01  9.32927207E+00 -2.06881244E-01  7.26918747E+00
  11   11   11     O    8   --   7.87909270E+01  9.28646941E+00 -1.47007920E+00  7.28699190E+00
  12   12   12     O    8   --   8.45051540E+01  9.31884522E+00  1.22284619E-01  7.28273330E+00
  13   13   13     O    8   --   9.30752067E+01  9.31073776E+00  1.07592462E-01  7.27085936E+00
  14   14   14     O    8   --   7.95726455E+01  9.27959534E+00  4.72553782E-01  7.33091625E+00
  15   15   15     O    8   --   8.88728697E+01  9.33150142E+00 -1.09530328E+00  7.31454154E+00
  16   16   16     O    8   --   8.39828788E+01  9.29916800E+00 -8.26545530E-01  7.31540636E+00
  17   17   17     O    8   --   8.97597073E+01  9.21303502E+00  4.27536671E-01  7.29060744E+00
  18   18   18     O    8   --   8.46607990E+01  9.30683894E+00 -8.33335746E-02  7.28560545E+00
  19   19   19     O    8   --   8.97520212E+01  9.27990115E+00 -5.23922061E-01  7.30752500E+00
  20   20   20     O    8   --   8.04609809E+01  9.29686616E+00 -7.65451778E-02  7.32297949E+00
  21   21   21     O    8   --   8.99161412E+01  9.32677585E+00 -2.13674000E+00  7.27099287E+00
  22   22   22     O    8   --   7.84343275E+01  9.27144824E+00  3.02482821E+00  7.28389717E+00
  23   23   23     O    8   --   8.48987601E+01  9.26672379E+00  2.49367594E-01  7.29576128E+00
  24   24   24     O    8   --   1.07350416E+02  8.73345563E+00  3.03592841E-01  6.77988730E+00
  25   25   25     Cl   17  --   1.64921577E+02  1.71684641E+01 -1.76450502E+00  7.65440193E+00
  26   26   26     Cl   17  --   1.46296990E+02  1.74813419E+01  3.33813422E-01  7.69224473E+00
  27   27   27     V    23  --   5.12803869E+01  1.95439533E+01 -3.37502775E-01  1.08039923E+01
  28   28   28     V    23  --   5.36970810E+01  1.98873616E+01 -4.45981329E-02  1.09908197E+01
  29   29   29     V    23  --   5.67853105E+01  2.11792959E+01  6.95014933E-01  1.10432985E+01
  30   30   30     V    23  --   5.34459294E+01  2.11442250E+01 -4.11527393E-01  1.09841882E+01
  31   31   31     V    23  --   5.12028655E+01  2.07000515E+01 -7.01325441E-01  1.08908884E+01
  32   32   32     V    23  --   5.86944988E+01  1.96906674E+01 -3.42274033E-01  1.10377490E+01
  33   33   33     Sn   50  --   6.82795178E+01  4.54339561E+01  6.32549214E-03  1.14767699E+01
  34   34   34     Sn   50  --   1.54153537E+02  4.71699771E+01 -1.76306413E-01  1.28656425E+01
  35   35   35     Sn   50  --   6.75872996E+01  4.52411583E+01  9.10041162E-02  1.14462382E+01
  36   36   36     Sn   50  --   6.77796329E+01  4.52567330E+01 -4.20000700E-02  1.14644273E+01
  37   37   37     Sn   50  --   1.61507599E+02  4.66373175E+01  5.21068802E-01  1.28973424E+01
  38   38   38     Sn   50  --   1.57840003E+02  4.66561902E+01  1.06924427E+00  1.28910069E+01
  39   39   39     Sn   50  --   7.36589050E+01  5.37570641E+01  5.01096951E+00  1.15873668E+01
  40   40   40     Sn   50  --   6.73989093E+01  4.48790318E+01  5.57678942E-01  1.14448432E+01
  41   41   41     Sn   50  --   6.83249995E+01  4.53871089E+01  4.79881920E-01  1.14761444E+01
  42   42   42     Sn   50  --   1.50262624E+02  4.68890320E+01 -7.64175628E-01  1.28902713E+01
------------------------------------------------------------------------------------------------
  Sum                            3.75973335E+03  8.46637228E+02 -9.67936842E-12  3.76000005E+02
```

critic2 took 4.0 s, reading the grids included, with 16 threads (Intel(R) Xeon(R) Processor).

The error bar is the size of the change in each element's mean. It covers the settings, but neither the functional nor the choice of how to divide space.

| Element | First run (e) | Lighter settings (e) | ± |
| --- | --- | --- | --- |
| V | +2.022 | +2.042 | 0.019 |
| Sn | +1.988 | +1.956 | 0.032 |
| Cl | -0.673 | -0.673 | 0.000 |
| O | -1.278 | -1.269 | 0.008 |

Hirshfeld's rule divides space otherwise. It shares the density at each point among the atoms in proportion to their free, neutral densities, and usually gives smaller charges. Here it was applied to the smooth valence density of the first run.

```
* Integrated atomic properties
# Integrable properties 1 to 4
# Id   cp   ncp   Name  Z   mult     Volume            Pop             Lap          electrons
  1    1    1      O    8   --   5.53013107E+01  8.31762182E+00 -2.29444316E+00  6.33984663E+00
  2    2    2      O    8   --   5.06722529E+01  8.34929513E+00 -2.70200353E+00  6.31720890E+00
  3    3    3      O    8   --   5.16058710E+01  8.31375153E+00 -2.56531321E+00  6.33605903E+00
  4    4    4      O    8   --   5.76546417E+01  8.33541285E+00 -2.33315198E+00  6.34949469E+00
  5    5    5      O    8   --   5.22632709E+01  8.29005171E+00 -2.59387486E+00  6.33126496E+00
  6    6    6      O    8   --   5.38758700E+01  8.46658745E+00 -2.49268034E+00  6.32707209E+00
  7    7    7      O    8   --   5.28607992E+01  8.35759194E+00 -2.47850472E+00  6.33090469E+00
  8    8    8      O    8   --   5.43414884E+01  8.29882244E+00 -2.54168506E+00  6.32536700E+00
  9    9    9      O    8   --   4.89661209E+01  8.31325558E+00 -2.66985179E+00  6.30312870E+00
  10   10   10     O    8   --   5.50226668E+01  8.36813955E+00 -2.50141199E+00  6.32882751E+00
  11   11   11     O    8   --   4.95031869E+01  8.29799223E+00 -2.63188940E+00  6.32056555E+00
  12   12   12     O    8   --   5.19077604E+01  8.38356637E+00 -2.53958741E+00  6.32204082E+00
  13   13   13     O    8   --   5.67689195E+01  8.34172378E+00 -2.40015137E+00  6.34803952E+00
  14   14   14     O    8   --   4.90255807E+01  8.31867381E+00 -2.72207503E+00  6.30300303E+00
  15   15   15     O    8   --   5.35061329E+01  8.36942570E+00 -2.59610129E+00  6.32341781E+00
  16   16   16     O    8   --   5.13637387E+01  8.32241800E+00 -2.66520937E+00  6.30976481E+00
  17   17   17     O    8   --   5.32820385E+01  8.30832212E+00 -2.54473227E+00  6.31198010E+00
  18   18   18     O    8   --   5.13970564E+01  8.32123917E+00 -2.54104104E+00  6.31258803E+00
  19   19   19     O    8   --   5.34330270E+01  8.29308367E+00 -2.59600231E+00  6.30884474E+00
  20   20   20     O    8   --   4.92226889E+01  8.31958617E+00 -2.69650508E+00  6.30952301E+00
  21   21   21     O    8   --   5.47203840E+01  8.31319603E+00 -2.50397457E+00  6.32755782E+00
  22   22   22     O    8   --   4.95420784E+01  8.28314919E+00 -2.62539048E+00  6.32507080E+00
  23   23   23     O    8   --   5.20381786E+01  8.32809205E+00 -2.52038985E+00  6.33055771E+00
  24   24   24     O    8   --   7.37456492E+01  8.25359217E+00 -1.47740317E+00  6.29986551E+00
  25   25   25     Cl   17  --   1.31078412E+02  1.65814636E+01 -1.18522305E+00  7.08664165E+00
  26   26   26     Cl   17  --   1.15138016E+02  1.65455186E+01 -1.28810417E+00  7.01960392E+00
  27   27   27     V    23  --   1.20268897E+02  2.18181980E+01  4.28867688E+00  1.25901096E+01
  28   28   28     V    23  --   1.10900406E+02  2.26695549E+01  4.42718803E+00  1.26083589E+01
  29   29   29     V    23  --   1.15523558E+02  2.38010723E+01  4.06350864E+00  1.26197847E+01
  30   30   30     V    23  --   1.11206832E+02  2.18750171E+01  4.45659844E+00  1.26190741E+01
  31   31   31     V    23  --   1.10764499E+02  2.56336194E+01  4.43967665E+00  1.25741499E+01
  32   32   32     V    23  --   1.21881143E+02  2.24970087E+01  4.04357205E+00  1.25965198E+01
  33   33   33     Sn   50  --   1.28164362E+02  4.87016826E+01  4.70690388E+00  1.33710730E+01
  34   34   34     Sn   50  --   1.85075919E+02  4.78696376E+01  2.33895808E+00  1.35327143E+01
  35   35   35     Sn   50  --   1.33067475E+02  4.83428994E+01  4.86432923E+00  1.33797081E+01
  36   36   36     Sn   50  --   1.30606911E+02  4.74947168E+01  4.69678518E+00  1.33655479E+01
  37   37   37     Sn   50  --   1.95233263E+02  4.82118584E+01  2.16804148E+00  1.35851009E+01
  38   38   38     Sn   50  --   1.87214729E+02  1.66559568E+02  2.09517280E+00  1.35381467E+01
  39   39   39     Sn   50  --   1.36701901E+02  4.82641826E+01  4.30240452E+00  1.33963738E+01
  40   40   40     Sn   50  --   1.33049216E+02  4.74703926E+01  4.87170360E+00  1.33825412E+01
  41   41   41     Sn   50  --   1.27895090E+02  4.76327344E+01  4.69204506E+00  1.33684835E+01
  42   42   42     Sn   50  --   1.83942011E+02  4.83685433E+01  2.25113599E+00  1.36240766E+01
------------------------------------------------------------------------------------------------
  Sum                            3.75973335E+03  9.70202258E+02  1.59147584E-09  3.76000002E+02
```

critic2 took 11.7 s, reading the grids included, with 16 threads (AMD EPYC).

| Element | Valence | Mean N | Hirshfeld charge (e) | Bader charge (e) |
| --- | --- | --- | --- | --- |
| V | 13 | 12.601 | +0.399 | +2.022 |
| Sn | 14 | 13.454 | +0.546 | +1.988 |
| Cl | 7 | 7.053 | -0.053 | -0.673 |
| O | 6 | 6.323 | -0.323 | -1.278 |

The nominal charges are oxidation states that were assumed with the composition, and not calculated, so they need not be this structure's. Against them the mean Bader charges are V +2.02 for +5 (40%), Sn +1.99 for +2 (99%), Cl -0.67 for -1 (67%) and O -1.28 for -2 (64%).

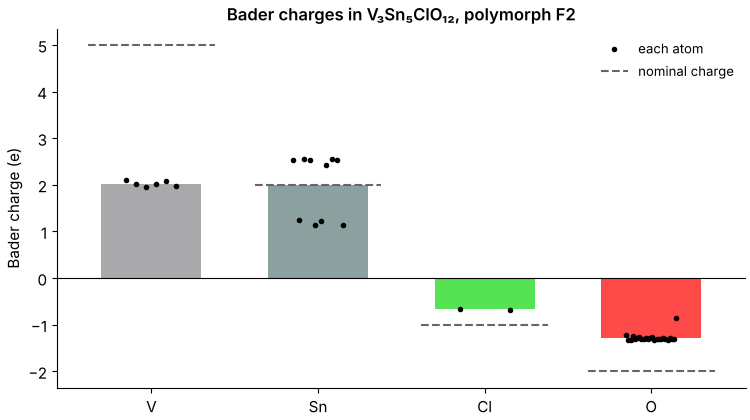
The Bader charge of each atom (dots) and each element's mean (bars), with the assumed nominal charges (dashed).

Neighbours are pairs with no third atom in the sphere that they span, and within 1.2 times either atom's nearest distance, with each distance scaled by the two covalent radii. A contact with under a fifth of the density of the densest one between the same elements is left out, as is one whose line dips twice. Along each pair's straight line the density of all electrons was interpolated, and its least value found. That lies close to the bond critical point of an unbent bond. It is low where closed shells touch, and higher where electrons are shared. Its place divides the distance into two radii.

| Pair | Distance (Å) | In the cell | Least density (e/Å³) | First radius (Å) | Second radius (Å) |
| --- | --- | --- | --- | --- | --- |
| Sn4–O18 | 2.008 | 1 | 0.752 | 1.02 | 0.98 |
| Sn9–O18 | 2.015 | 1 | 0.749 | 1.03 | 0.99 |
| Sn1–O17 | 2.016 | 1 | 0.743 | 1.03 | 0.99 |
| Sn1–O23 | 2.025 | 1 | 0.737 | 1.03 | 0.99 |
| Sn4–O13 | 2.029 | 1 | 0.745 | 1.03 | 0.99 |
| Sn7–O4 | 2.030 | 1 | 0.745 | 1.04 | 0.99 |
| Sn3–O3 | 2.035 | 1 | 0.715 | 1.04 | 1.00 |
| Sn4–O17 | 2.037 | 1 | 0.713 | 1.04 | 1.00 |
| Sn9–O7 | 2.038 | 1 | 0.723 | 1.04 | 1.00 |
| Sn1–O12 | 2.042 | 1 | 0.710 | 1.04 | 1.00 |
| Sn8–O3 | 2.042 | 1 | 0.703 | 1.04 | 1.00 |
| Sn8–O23 | 2.044 | 1 | 0.699 | 1.04 | 1.00 |
| Sn4–O6 | 2.049 | 1 | 0.703 | 1.04 | 1.00 |
| Sn9–O19 | 2.056 | 1 | 0.674 | 1.05 | 1.01 |
| Sn7–O21 | 2.062 | 1 | 0.683 | 1.05 | 1.01 |
| Sn3–O15 | 2.064 | 1 | 0.672 | 1.05 | 1.01 |
| Sn3–O12 | 2.064 | 1 | 0.667 | 1.05 | 1.01 |
| Sn7–O10 | 2.066 | 1 | 0.678 | 1.05 | 1.01 |
| Sn8–O15 | 2.066 | 1 | 0.668 | 1.05 | 1.01 |
| Sn3–O19 | 2.071 | 1 | 0.660 | 1.06 | 1.01 |
| Sn3–O21 | 2.075 | 1 | 0.654 | 1.06 | 1.02 |
| Sn8–O10 | 2.077 | 1 | 0.653 | 1.06 | 1.02 |
| Sn8–O19 | 2.080 | 1 | 0.646 | 1.06 | 1.02 |
| Sn8–O8 | 2.080 | 1 | 0.658 | 1.06 | 1.02 |
| Sn3–O8 | 2.081 | 1 | 0.656 | 1.06 | 1.02 |
| Sn9–O16 | 2.098 | 1 | 0.633 | 1.07 | 1.03 |
| Sn9–O14 | 2.102 | 1 | 0.623 | 1.07 | 1.03 |
| Sn1–O5 | 2.106 | 1 | 0.624 | 1.07 | 1.03 |
| Sn9–O2 | 2.111 | 1 | 0.614 | 1.08 | 1.03 |
| Sn4–O9 | 2.119 | 1 | 0.592 | 1.08 | 1.04 |
| Sn4–O20 | 2.122 | 1 | 0.588 | 1.08 | 1.04 |
| Sn5–O15 | 2.124 | 1 | 0.573 | 1.08 | 1.04 |
| Sn1–O16 | 2.127 | 1 | 0.594 | 1.08 | 1.04 |
| Sn1–O14 | 2.129 | 1 | 0.583 | 1.09 | 1.04 |
| Sn6–O9 | 2.135 | 1 | 0.572 | 1.09 | 1.05 |
| Sn10–O3 | 2.138 | 1 | 0.551 | 1.09 | 1.05 |
| Sn7–O22 | 2.159 | 1 | 0.552 | 1.10 | 1.06 |
| Sn2–O20 | 2.162 | 1 | 0.537 | 1.10 | 1.06 |
| Sn7–O11 | 2.171 | 1 | 0.537 | 1.11 | 1.06 |
| Sn5–O2 | 2.217 | 1 | 0.477 | 1.13 | 1.09 |
| Sn10–O14 | 2.227 | 1 | 0.461 | 1.14 | 1.09 |
| Sn6–O11 | 2.252 | 1 | 0.448 | 1.15 | 1.10 |
| Sn2–O22 | 2.307 | 1 | 0.399 | 1.18 | 1.13 |
| Sn2–O16 | 2.385 | 1 | 0.336 | 1.22 | 1.17 |
| Sn6–O5 | 2.537 | 1 | 0.249 | 1.29 | 1.24 |
| V1–O24 | 1.592 | 1 | 1.903 | 0.83 | 0.76 |
| V5–O1 | 1.905 | 1 | 0.790 | 0.95 | 0.95 |
| V4–O6 | 1.912 | 1 | 0.735 | 0.94 | 0.98 |
| V5–O7 | 1.922 | 1 | 0.718 | 0.96 | 0.96 |
| V6–O1 | 1.928 | 1 | 0.733 | 0.94 | 0.98 |
| V4–O12 | 1.946 | 1 | 0.665 | 0.95 | 0.99 |
| V3–O1 | 1.950 | 1 | 0.688 | 0.96 | 0.99 |
| V2–O18 | 1.959 | 1 | 0.628 | 0.96 | 1.00 |
| V6–O13 | 1.959 | 1 | 0.669 | 0.96 | 1.00 |
| V5–O17 | 1.980 | 1 | 0.607 | 0.97 | 1.01 |
| V2–O7 | 1.995 | 1 | 0.587 | 0.98 | 1.02 |
| V5–O6 | 1.995 | 1 | 0.588 | 0.98 | 1.02 |
| V2–O8 | 1.998 | 1 | 0.576 | 0.98 | 1.02 |
| V3–O4 | 2.000 | 1 | 0.613 | 0.98 | 1.02 |
| V3–O13 | 2.003 | 1 | 0.594 | 0.98 | 1.02 |
| V4–O23 | 2.008 | 1 | 0.551 | 0.98 | 1.02 |
| V6–O4 | 2.010 | 1 | 0.600 | 0.98 | 1.03 |
| V2–O5 | 2.015 | 1 | 0.576 | 0.99 | 1.03 |
| V6–O22 | 2.015 | 1 | 0.566 | 0.97 | 1.05 |
| V1–O21 | 2.019 | 1 | 0.559 | 0.99 | 1.03 |
| V1–O10 | 2.020 | 1 | 0.558 | 0.99 | 1.03 |
| V4–O5 | 2.032 | 1 | 0.547 | 1.00 | 1.04 |
| V3–O11 | 2.046 | 1 | 0.519 | 0.98 | 1.06 |
| V1–O11 | 2.047 | 1 | 0.531 | 1.00 | 1.04 |
| V1–O22 | 2.052 | 1 | 0.526 | 1.01 | 1.05 |
| V2–O14 | 2.070 | 1 | 0.480 | 0.99 | 1.08 |
| V5–O20 | 2.078 | 1 | 0.474 | 1.00 | 1.08 |
| V5–O9 | 2.094 | 1 | 0.453 | 1.01 | 1.09 |
| V4–O16 | 2.096 | 1 | 0.447 | 1.01 | 1.09 |
| V2–O2 | 2.104 | 1 | 0.446 | 1.01 | 1.09 |
| V6–O20 | 2.118 | 1 | 0.430 | 1.02 | 1.10 |
| V3–O9 | 2.121 | 1 | 0.428 | 1.02 | 1.10 |
| V4–O2 | 2.125 | 1 | 0.426 | 1.02 | 1.10 |
| Sn7–Cl1 | 2.458 | 1 | 0.471 | 1.16 | 1.30 |
| Sn10–Cl2 | 2.804 | 1 | 0.225 | 1.35 | 1.46 |
| Sn10–Sn5 | 3.110 | 1 | 0.250 | 1.55 | 1.55 |
| Sn2–Sn6 | 3.117 | 1 | 0.247 | 1.56 | 1.56 |
| Sn2–Sn6 | 3.119 | 1 | 0.244 | 1.56 | 1.56 |
| Sn10–Sn5 | 3.127 | 1 | 0.245 | 1.56 | 1.56 |
| V6–Cl2 | 2.468 | 1 | 0.325 | 1.11 | 1.36 |
| V3–Cl2 | 2.509 | 1 | 0.294 | 1.10 | 1.41 |
| V1–Cl2 | 2.702 | 1 | 0.198 | 1.22 | 1.49 |
| V3–Cl1 | 2.934 | 1 | 0.105 | 1.32 | 1.61 |

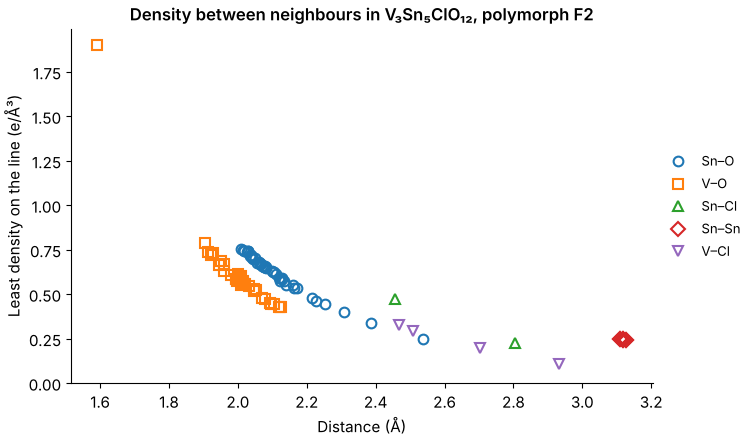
The least electron density on the straight line between each pair of neighbours, against their distance.

This is the density in e/Å³ along the densest contact of each pair of elements, against the share of the way from the first atom to the second.

| Share | Sn–O, 2.01 Å | V–O, 1.59 Å | Sn–Cl, 2.46 Å | Sn–Sn, 3.11 Å | V–Cl, 2.47 Å |
| --- | --- | --- | --- | --- | --- |
| 0.15 | 34 | 26.4 | 25.2 | 15.5 | 11.7 |
| 0.20 | 22.2 | 13.1 | 13.3 | 5.14 | 6.71 |
| 0.25 | 12.5 | 10.1 | 5.5 | 1.73 | 3.1 |
| 0.30 | 6.03 | 7.09 | 2.23 | 0.749 | 1.35 |
| 0.35 | 2.86 | 4.63 | 1.03 | 0.439 | 0.629 |
| 0.40 | 1.48 | 3.07 | 0.604 | 0.318 | 0.375 |
| 0.45 | 0.923 | 2.24 | 0.479 | 0.265 | 0.325 |
| 0.50 | 0.757 | 1.92 | 0.487 | 0.25 | 0.374 |
| 0.55 | 0.801 | 1.97 | 0.581 | 0.264 | 0.496 |
| 0.60 | 1.01 | 2.3 | 0.758 | 0.316 | 0.7 |
| 0.65 | 1.41 | 2.9 | 1.03 | 0.436 | 1 |
| 0.70 | 2.06 | 3.79 | 1.39 | 0.747 | 1.41 |
| 0.75 | 3.07 | 4.97 | 1.79 | 1.73 | 1.85 |
| 0.80 | 4.52 | 6.38 | 2.29 | 5.14 | 2.35 |
| 0.85 | 6.34 | 8.8 | 5.73 | 15.5 | 5.63 |

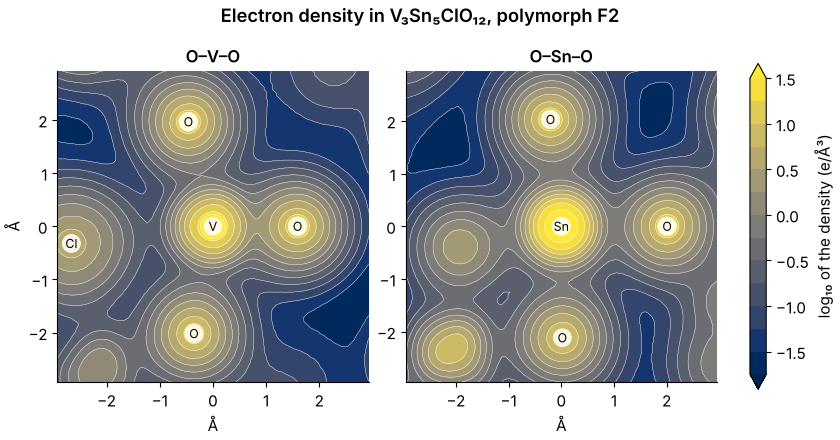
The density of all electrons in planes through O–V–O and O–Sn–O, with contours a quarter of a decade apart. Atoms within 0.35 Å of a plane are labelled.

The electron localisation function, ELF, is near 1 where electrons pair, 0.5 in a uniform gas, and near 0 between closed shells. It was found from the smooth valence orbitals, as the mean of the two spins', on a grid of 40×48×80 points, so it is only qualitative near a nucleus, and means nothing inside the cores. These are its values along the same lines.

| Share | Sn–O | V–O | Sn–Cl | Sn–Sn | V–Cl |
| --- | --- | --- | --- | --- | --- |
| 0.25 | 0.04 | 0.72 | 0.11 | 0.31 | 0.70 |
| 0.30 | 0.10 | 0.72 | 0.21 | 0.41 | 0.47 |
| 0.35 | 0.18 | 0.63 | 0.26 | 0.45 | 0.18 |
| 0.40 | 0.23 | 0.48 | 0.24 | 0.55 | 0.09 |
| 0.45 | 0.25 | 0.37 | 0.28 | 0.67 | 0.14 |
| 0.50 | 0.28 | 0.36 | 0.45 | 0.70 | 0.40 |
| 0.55 | 0.42 | 0.48 | 0.67 | 0.67 | 0.70 |
| 0.60 | 0.64 | 0.66 | 0.79 | 0.55 | 0.84 |
| 0.65 | 0.79 | 0.76 | 0.84 | 0.44 | 0.88 |
| 0.70 | 0.83 | 0.78 | 0.84 | 0.40 | 0.88 |
| 0.75 | 0.82 | 0.73 | 0.80 | 0.31 | 0.85 |

| Pair | Mean ELF where the density is least |
| --- | --- |
| Sn–O | 0.27 |
| V–O | 0.16 |
| Sn–Cl | 0.25 |
| Sn–Sn | 0.71 |
| V–Cl | 0.10 |

Its maxima above 0.6 that lie over 0.45 Å from every nucleus mark bonding pairs, lone pairs, or the closed outer shell of an anion or a cation. One this close to a heavy atom can lie inside its core. In a void with almost no density the function is unreliable. Those over 0.5 Å beyond the nearest atom's covalent radius aren't listed. This is the highest beside each site.

| Nearest site | ELF | Fractional position | Distance (Å) | Next nearest | Its distance (Å) |
| --- | --- | --- | --- | --- | --- |
| Cl2 | 0.90 | 0.700 0.396 0.462 | 0.84 | V1 | 1.97 |
| Cl1 | 0.90 | 0.950 0.812 0.388 | 0.76 | O24 | 2.49 |
| O24 | 0.88 | 0.550 0.812 0.388 | 0.57 | V1 | 2.15 |
| O15 | 0.88 | 0.275 0.458 0.588 | 0.62 | Sn5 | 2.21 |
| O19 | 0.88 | 0.200 0.125 0.700 | 0.56 | Sn3 | 2.16 |
| O10 | 0.87 | 0.425 0.104 0.550 | 0.58 | V1 | 2.17 |
| O21 | 0.87 | 0.925 0.104 0.550 | 0.61 | V1 | 2.22 |
| O17 | 0.87 | 0.925 0.604 0.062 | 0.58 | V5 | 2.18 |
| O3 | 0.87 | 0.775 0.479 0.612 | 0.59 | Sn10 | 2.16 |
| O4 | 0.87 | 0.250 0.521 0.425 | 0.61 | V6 | 2.28 |
| O16 | 0.87 | 0.275 0.812 0.962 | 0.60 | V4 | 1.51 |
| O23 | 0.87 | 0.575 0.458 0.862 | 0.64 | Sn8 | 2.18 |
| O13 | 0.87 | 0.725 0.604 0.238 | 0.57 | V3 | 2.14 |
| O8 | 0.87 | 0.725 0.104 0.712 | 0.63 | V2 | 2.07 |
| O11 | 0.87 | 0.875 0.250 0.312 | 0.63 | V3 | 1.43 |
| O2 | 0.87 | 0.400 0.792 0.812 | 0.62 | V4 | 1.57 |
| O14 | 0.87 | 0.875 0.938 0.812 | 0.62 | V2 | 1.47 |
| O20 | 0.86 | 0.375 0.292 0.175 | 0.58 | V6 | 1.54 |
| O12 | 0.86 | 0.150 0.500 0.862 | 0.57 | V4 | 1.79 |
| O18 | 0.86 | 0.575 0.250 0.912 | 0.61 | V2 | 2.02 |
| O9 | 0.86 | 0.875 0.312 0.175 | 0.59 | V3 | 1.54 |
| O22 | 0.86 | 0.400 0.250 0.312 | 0.64 | V6 | 1.38 |
| O7 | 0.86 | 0.050 0.271 0.938 | 0.57 | V5 | 1.71 |
| O5 | 0.86 | 0.625 0.792 0.962 | 0.60 | V4 | 1.49 |
| O6 | 0.86 | 0.375 0.583 0.062 | 0.60 | V5 | 1.91 |
| O1 | 0.86 | 0.200 0.604 0.225 | 0.58 | V3 | 2.12 |
| V6 | 0.85 | 0.350 0.375 0.275 | 0.50 | O22 | 1.79 |
| V3 | 0.85 | 0.975 0.375 0.275 | 0.52 | O11 | 1.77 |
| V2 | 0.85 | 0.700 0.979 0.838 | 0.54 | O2 | 1.75 |
| V5 | 0.84 | 0.100 0.333 0.088 | 0.52 | O9 | 1.73 |
| V1 | 0.83 | 0.650 0.188 0.438 | 0.50 | O10 | 1.91 |
| V4 | 0.83 | 0.425 0.750 0.938 | 0.56 | O5 | 1.72 |
| Sn2 | 0.73 | 0.525 0.938 0.162 | 1.54 | Sn6 | 1.61 |
| Sn6 | 0.72 | 0.025 0.938 0.162 | 1.55 | Sn2 | 1.60 |
| Sn5 | 0.70 | 0.600 0.792 0.612 | 1.53 | Sn10 | 1.59 |
| Sn10 | 0.70 | 0.100 0.771 0.612 | 1.56 | Sn5 | 1.57 |

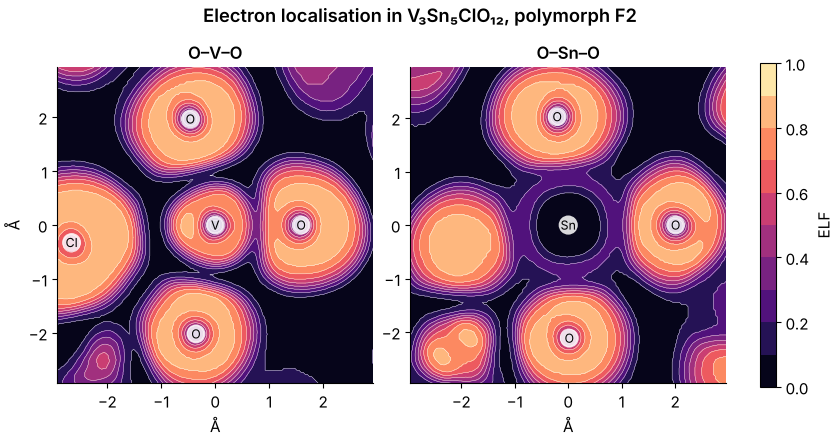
The electron localisation function of the valence electrons in planes through O–V–O and O–Sn–O. Atoms within 0.35 Å of a plane are labelled, and values inside their cores mean nothing. Any specks or ragged edges where the density is low are numerical noise.

VASP averages an electron's electrostatic energy in the smooth density over a small sphere round each nucleus. Between atoms of one element, a lower energy tends to bind the core electrons more tightly. It isn't a core level, which also feels exchange and correlation, and the true shape of the atom's own shells inside its sphere. So calculated core levels can split by more or less. These are VASP's values in eV, with the atoms in order of atomic number.

```
 average (electrostatic) potential at core
       1-117.8591       2-118.5276       3-118.4202       4-117.7224       5-118.2544
       6-118.1845       7-118.2293       8-118.5582       9-118.4187      10-118.4775
      11-118.4015      12-118.3148      13-117.8531      14-118.8966      15-118.6420
      16-118.5466      17-118.4729      18-118.5511      19-118.9717      20-118.4402
      21-118.5092      22-118.3283      23-118.1052      24-118.2807      25-147.4786
      26-148.0127      27-101.4889      28-100.6533      29-100.4795      30-100.4390
      31-100.8823      32-100.4528      33 -80.3992      34 -80.3769      35 -80.5453
      36 -80.1798      37 -80.2101      38 -80.3743      39 -80.5278      40 -80.4974
      41 -80.5555      42 -80.1838
```

| Site | Energy at the core (eV) | Below the element's mean (eV) | Madelung potential of the Bader charges (V) | Of the nominal charges (V) |
| --- | --- | --- | --- | --- |
| V1 | -101.489 | +0.76 | -23.63 | -47.28 |
| V2 | -100.653 | -0.08 | -23.66 | -55.66 |
| V3 | -100.480 | -0.25 | -22.14 | -32.84 |
| V4 | -100.439 | -0.29 | -23.79 | -54.39 |
| V5 | -100.882 | +0.15 | -24.55 | -42.55 |
| V6 | -100.453 | -0.28 | -22.28 | -32.98 |
| Sn1 | -80.399 | +0.01 | -26.30 | -33.73 |
| Sn2 | -80.377 | -0.01 | -11.75 | -8.73 |
| Sn3 | -80.545 | +0.16 | -26.76 | -44.02 |
| Sn4 | -80.180 | -0.21 | -26.51 | -21.12 |
| Sn5 | -80.210 | -0.17 | -11.29 | -26.23 |
| Sn6 | -80.374 | -0.01 | -11.43 | -8.31 |
| Sn7 | -80.528 | +0.14 | -23.90 | -23.02 |
| Sn8 | -80.497 | +0.11 | -26.82 | -44.06 |
| Sn9 | -80.555 | +0.17 | -26.24 | -34.76 |
| Sn10 | -80.184 | -0.20 | -11.35 | -26.63 |
| Cl1 | -147.479 | -0.27 | +4.77 | +12.66 |
| Cl2 | -148.013 | +0.27 | +5.02 | +16.63 |
| O1 | -117.859 | -0.51 | +14.52 | +47.85 |
| O2 | -118.528 | +0.15 | +15.18 | +17.77 |
| O3 | -118.420 | +0.05 | +14.97 | +4.52 |
| O4 | -117.722 | -0.65 | +14.42 | +34.60 |
| O5 | -118.254 | -0.12 | +15.51 | +26.98 |
| O6 | -118.184 | -0.19 | +15.74 | +30.91 |
| O7 | -118.229 | -0.14 | +15.40 | +24.85 |
| O8 | -118.558 | +0.18 | +16.09 | +9.33 |
| O9 | -118.419 | +0.05 | +15.18 | +37.40 |
| O10 | -118.478 | +0.10 | +16.44 | +15.99 |
| O11 | -118.401 | +0.03 | +16.10 | +38.59 |
| O12 | -118.315 | -0.06 | +15.59 | +11.12 |
| O13 | -117.853 | -0.52 | +15.45 | +41.02 |
| O14 | -118.897 | +0.52 | +16.17 | +13.19 |
| O15 | -118.642 | +0.27 | +14.97 | +5.24 |
| O16 | -118.547 | +0.17 | +15.96 | +21.51 |
| O17 | -118.473 | +0.10 | +16.44 | +25.13 |
| O18 | -118.551 | +0.18 | +16.28 | +19.02 |
| O19 | -118.972 | +0.60 | +16.97 | +3.14 |
| O20 | -118.440 | +0.07 | +15.66 | +36.80 |
| O21 | -118.509 | +0.14 | +16.51 | +16.10 |
| O22 | -118.328 | -0.05 | +16.22 | +38.79 |
| O23 | -118.105 | -0.27 | +15.76 | +10.33 |
| O24 | -118.281 | -0.09 | +9.89 | +31.11 |

The Madelung potentials are Ewald sums over point charges at the other nuclei. A higher one binds electrons more tightly, but it leaves out the atom's own charge and the shapes of its neighbours, so it need not follow small shifts. Their energy, E = ½ Σ qV, is -14.48 eV per atom with the Bader charges and -35.97 with the nominal ones.

## Thermal expansion and heat capacity of polymorph F2

The phonons here are calculated in the learned interatomic potential that was used for the structure search.

A harmonic crystal doesn't expand. A real one does because its frequencies change with strain, so that straining it can lower the phonons' free energy at the cost of some elastic energy. Two routes are taken. The first expands to first order about the static structure, which gives every direction. The second finds the least of the free energy over several volumes, which also gives the bulk modulus against temperature, but it keeps the static shape of the cell at each volume. Neither includes the change of frequency that the phonons' own amplitudes bring.

Polymorph F2 is an ensemble of orderings. The values are for ordering F2-1 (P1, 42 atoms) and ordering F2-5 (P1, 42 atoms), which stand for 88% and 10% of its weight at 300 K, each for itself and for any uncalculated orderings that are assigned to it. Its values are their averages with those weights, scaled to add up to one, at every temperature, and a spread is their weighted standard deviation. Each is a periodic ordering, so disorder within a crystal isn't included.

### Ordering F2-1

The ordering (P1, 42 atoms) was taken from DFT and relaxed again in the learned potential, since phonons need a structure at rest in the forces that are used. Its volume went from 13.265 to 13.155 Å³ per atom, a change of −0.8%, and the furthest that an atom moved within the cell was 0.070 Å. The conventional cell is then a = 6.201, b = 7.309 and c = 12.765 Å, with α = 98.4°, β = 97.0° and γ = 102.2°.

The force constants come from moving each of the 42 atoms of the primitive cell by ±0.02 Å along three axes, in a supercell of 3066 atoms whose shortest repeat is 36.8 Å. On a mesh of 10×8×4 wave vectors, which avoids Γ, the frequencies reach 29.89 THz and average 10.63 THz. The lowest is 0.39 THz, so none is imaginary.

The mesh's modes are spread as follows, per atom of the crystal. Each mode is divided among the elements by their shares of its kinetic energy.

| Frequency (THz) | All | O | Cl | V | Sn |
| --- | --- | --- | --- | --- | --- |
| 0.00 to 1.00 | 0.0055 | 0.0010 | 0.0002 | 0.0008 | 0.0035 |
| 1.00 to 1.99 | 0.0631 | 0.0073 | 0.0022 | 0.0067 | 0.0470 |
| 1.99 to 2.99 | 0.1503 | 0.0127 | 0.0044 | 0.0099 | 0.1233 |
| 2.99 to 3.99 | 0.2073 | 0.0214 | 0.0293 | 0.0163 | 0.1403 |
| 3.99 to 4.98 | 0.2421 | 0.0402 | 0.0301 | 0.0309 | 0.1409 |
| 4.98 to 5.98 | 0.1704 | 0.0400 | 0.0153 | 0.0408 | 0.0743 |
| 5.98 to 6.97 | 0.1802 | 0.0625 | 0.0204 | 0.0511 | 0.0462 |
| 6.97 to 7.97 | 0.1583 | 0.0741 | 0.0099 | 0.0438 | 0.0305 |
| 7.97 to 8.97 | 0.1613 | 0.0849 | 0.0135 | 0.0395 | 0.0234 |
| 8.97 to 9.96 | 0.1311 | 0.0664 | 0.0089 | 0.0347 | 0.0211 |
| 9.96 to 10.96 | 0.1351 | 0.0709 | 0.0031 | 0.0409 | 0.0202 |
| 10.96 to 11.96 | 0.1190 | 0.0919 | 0.0015 | 0.0192 | 0.0065 |
| 11.96 to 12.95 | 0.1515 | 0.1209 | 0.0016 | 0.0230 | 0.0059 |
| 12.95 to 13.95 | 0.1582 | 0.1365 | 0.0010 | 0.0167 | 0.0040 |
| 13.95 to 14.95 | 0.1869 | 0.1648 | 0.0006 | 0.0171 | 0.0045 |
| 14.95 to 15.94 | 0.1503 | 0.1346 | 0.0002 | 0.0113 | 0.0042 |
| 15.94 to 16.94 | 0.1915 | 0.1775 | 0.0002 | 0.0076 | 0.0062 |
| 16.94 to 17.94 | 0.0914 | 0.0837 | 0.0002 | 0.0045 | 0.0030 |
| 17.94 to 18.93 | 0.0832 | 0.0774 | 0.0001 | 0.0027 | 0.0029 |
| 18.93 to 19.93 | 0.0728 | 0.0686 | 0.0001 | 0.0018 | 0.0023 |
| 19.93 to 20.92 | 0.0833 | 0.0793 | 0.0000 | 0.0020 | 0.0021 |
| 20.92 to 21.92 | 0.0371 | 0.0355 | 0.0000 | 0.0006 | 0.0009 |
| 21.92 to 22.92 | 0.0463 | 0.0442 | 0.0000 | 0.0009 | 0.0012 |
| 28.90 to 29.89 | 0.0238 | 0.0180 | 0.0000 | 0.0058 | 0.0000 |

#### Heat capacity and entropy

With x = hν/kT, a mode adds k·x²eˣ/(eˣ − 1)² to the heat capacity, k[x/(eˣ − 1) − ln(1 − e⁻ˣ)] to the entropy, and hν/2 + kT ln(1 − e⁻ˣ) to the free energy. These are averaged over the mesh, and given per atom. The mean square frequency is 147.24 THz², which corresponds to a Debye temperature of (h/k)·√(5⟨ν²⟩/3) = 752 K.

| T (K) | Free energy (meV) | Energy (meV) | Entropy (k) | Cv (k) | Cv (J/(g K)) |
| --- | --- | --- | --- | --- | --- |
| 0 | 65.97 | 65.97 | 0.0000 | 0.0000 | 0.0000 |
| 30 | 65.94 | 66.06 | 0.0456 | 0.1267 | 0.0227 |
| 40 | 65.88 | 66.21 | 0.0965 | 0.2355 | 0.0422 |
| 50 | 65.77 | 66.46 | 0.1618 | 0.3546 | 0.0636 |
| 75 | 65.21 | 67.55 | 0.3626 | 0.6541 | 0.1173 |
| 100 | 64.19 | 69.27 | 0.5899 | 0.9363 | 0.1679 |
| 125 | 62.66 | 71.57 | 0.8273 | 1.1973 | 0.2147 |
| 150 | 60.62 | 74.41 | 1.0668 | 1.4333 | 0.2570 |
| 200 | 55.01 | 81.46 | 1.5349 | 1.8209 | 0.3265 |
| 250 | 47.44 | 89.95 | 1.9734 | 2.1041 | 0.3773 |
| 300 | 38.05 | 99.48 | 2.3760 | 2.3069 | 0.4136 |
| 350 | 27.01 | 109.75 | 2.7432 | 2.4529 | 0.4398 |
| 400 | 14.46 | 120.56 | 3.0780 | 2.5598 | 0.4590 |
| 450 | 0.53 | 131.77 | 3.3843 | 2.6395 | 0.4733 |
| 500 | −14.67 | 143.28 | 3.6657 | 2.7001 | 0.4841 |
| 600 | −48.47 | 166.94 | 4.1661 | 2.7842 | 0.4992 |
| 700 | −86.28 | 191.18 | 4.5996 | 2.8379 | 0.5088 |
| 800 | −127.59 | 215.80 | 4.9810 | 2.8740 | 0.5153 |
| 900 | −172.00 | 240.68 | 5.3211 | 2.8994 | 0.5199 |
| 1000 | −219.20 | 265.75 | 5.6276 | 2.9179 | 0.5232 |

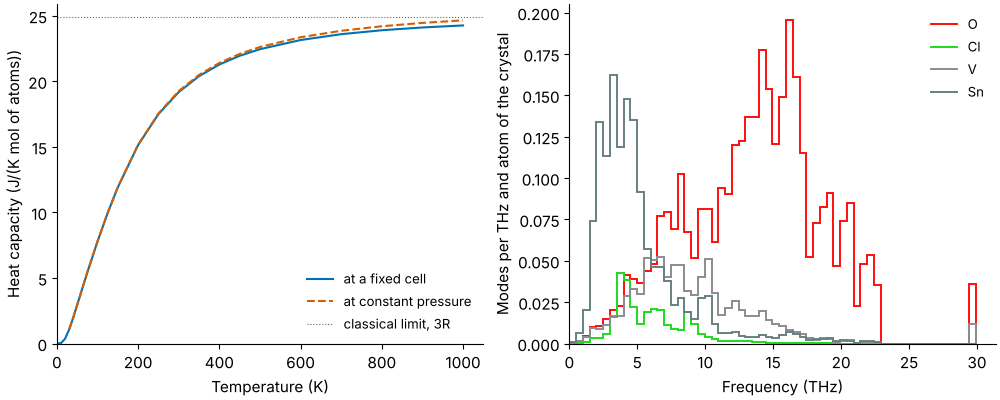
The lattice's heat capacity in ordering F2-1 (left), and the density of the phonons from which it comes, divided among the elements by their shares of each mode's kinetic energy (right).

#### Stiffness

The cell was strained by ±0.6% in each of the six Voigt directions, with shears as engineering strains, and its atoms were relaxed each time. x, y and z are the Cartesian axes in which the conventional cell's unit vectors are a = (1.000, −0.001, 0.000), b = (−0.210, 0.978, 0.003), c = (−0.121, −0.178, 0.977). Stresses are in GPa, and positive in tension.

| Strain | xx | yy | zz | yz | xz | xy | Energy (meV/atom) | Largest shift (Å) |
| --- | --- | --- | --- | --- | --- | --- | --- | --- |
| +xx | 1.580 | 0.217 | 0.328 | −0.051 | 0.002 | 0.003 | 0.394 | 0.013 |
| −xx | −1.636 | −0.224 | −0.337 | 0.053 | −0.002 | −0.004 | 0.403 | 0.013 |
| +yy | 0.215 | 0.726 | 0.332 | −0.115 | 0.006 | 0.020 | 0.180 | 0.021 |
| −yy | −0.228 | −0.763 | −0.350 | 0.118 | −0.006 | −0.019 | 0.186 | 0.021 |
| +zz | 0.322 | 0.331 | 1.155 | −0.089 | 0.003 | −0.012 | 0.287 | 0.022 |
| −zz | −0.344 | −0.350 | −1.211 | 0.084 | −0.003 | 0.012 | 0.296 | 0.022 |
| +yz | −0.053 | −0.118 | −0.089 | 0.256 | −0.002 | −0.011 | 0.066 | 0.021 |
| −yz | 0.051 | 0.115 | 0.083 | −0.260 | 0.002 | 0.010 | 0.066 | 0.021 |
| +xz | 0.003 | 0.005 | 0.003 | −0.002 | 0.334 | −0.024 | 0.085 | 0.015 |
| −xz | −0.001 | −0.006 | −0.004 | 0.002 | −0.335 | 0.024 | 0.085 | 0.015 |
| +xy | 0.004 | 0.017 | −0.014 | −0.010 | −0.024 | 0.279 | 0.071 | 0.014 |
| −xy | −0.002 | −0.022 | 0.011 | 0.011 | 0.023 | −0.282 | 0.072 | 0.014 |

Each column of the stiffness is the difference between two such stresses over 0.012. So C₁₁ = (1.580 − (−1.636))/0.012 = 268.0 GPa. Making the matrix symmetric and giving it the relaxed structure's symmetry changes no entry by more than 0.1 GPa.

| C (GPa) | xx | yy | zz | yz | xz | xy |
| --- | --- | --- | --- | --- | --- | --- |
| xx | 268.0 | 36.8 | 55.5 | −8.7 | 0.3 | 0.6 |
| yy | 36.8 | 124.0 | 56.8 | −19.4 | 1.0 | 3.2 |
| zz | 55.5 | 56.8 | 197.2 | −14.4 | 0.6 | −2.0 |
| yz | −8.7 | −19.4 | −14.4 | 43.0 | −0.3 | −1.7 |
| xz | 0.3 | 1.0 | 0.6 | −0.3 | 55.8 | −4.0 |
| xy | 0.6 | 3.2 | −2.0 | −1.7 | −4.0 | 46.7 |

Its least eigenvalue is 38.4 GPa, so it resists every strain. Its inverse is the compliance S, and one over the sum of S's upper left nine entries is the static bulk modulus under even pressure, 83.8 GPa.

#### Grüneisen parameters

The force constants were calculated again in each of the twelve strained cells. A mode with eigenvector e and angular frequency ω then has γᵢ = −⟨e|∂D/∂εᵢ|e⟩/(2ω²) = −∂ln ω/∂εᵢ, where D is the dynamical matrix, and its volume parameter is the mean of γ along x, y and z. The optical modes at Γ are these. Modes within 0.005 THz share their mean. No separate long-range electric term is added to the phonons, so the splitting of longitudinal from transverse optical modes is missing at Γ and rough near it.

| Mode | THz | Mostly | γ xx | γ yy | γ zz | γ volume |
| --- | --- | --- | --- | --- | --- | --- |
| 4 | 1.62 | Sn 94% | 0.51 | −0.11 | 0.04 | 0.15 |
| 5 | 1.90 | Sn 64% | 0.30 | 0.26 | 2.25 | 0.94 |
| 6 | 2.01 | Sn 89% | 0.70 | −0.18 | 0.01 | 0.18 |
| 7 | 2.26 | Sn 95% | −0.65 | −0.03 | 6.30 | 1.88 |
| 8 | 2.42 | Sn 80% | 0.14 | −0.23 | 1.84 | 0.58 |
| 9 | 2.55 | Sn 44% | −0.17 | −0.16 | 0.37 | 0.01 |
| 10 | 2.98 | Sn 66% | −0.02 | 0.34 | 0.88 | 0.40 |
| 11 | 2.99 | Sn 66% | 0.06 | 0.30 | 0.57 | 0.31 |
| 12 | 3.07 | Sn 86% | −0.57 | −0.08 | 0.78 | 0.04 |
| 13 | 3.26 | Sn 82% | −0.53 | 0.36 | 0.47 | 0.10 |
| 14 | 3.34 | Sn 85% | −0.26 | 0.26 | 1.55 | 0.51 |
| 15 | 3.53 | Sn 79% | −0.19 | 0.76 | −0.34 | 0.08 |
| 16 | 3.60 | Cl 51% | 0.35 | 1.11 | 2.14 | 1.20 |
| 17 | 3.71 | Sn 65% | −0.10 | 0.10 | 0.54 | 0.18 |
| 18 | 3.76 | Sn 68% | −0.07 | 0.56 | 0.98 | 0.49 |
| 19 | 3.96 | Sn 75% | 0.68 | 0.12 | 0.28 | 0.36 |
| 20 | 3.99 | Sn 54% | 0.66 | 0.00 | 0.63 | 0.43 |
| 21 | 4.22 | Sn 68% | 0.35 | 0.51 | −0.04 | 0.28 |
| 22 | 4.24 | Sn 52% | 0.60 | 0.41 | 0.56 | 0.52 |
| 23 | 4.39 | Sn 66% | 0.24 | 0.18 | 0.02 | 0.15 |
| 24 | 4.46 | Sn 48% | 1.08 | 0.04 | 0.58 | 0.57 |
| 25 | 4.53 | Sn 59% | 0.99 | 0.26 | 0.18 | 0.48 |
| 26 | 4.71 | Sn 65% | 1.49 | 0.29 | 0.03 | 0.60 |
| 27 | 4.87 | Sn 71% | 1.79 | 0.15 | 0.08 | 0.67 |
| 28 | 4.88 | O 39% | 0.26 | 0.88 | 0.24 | 0.46 |
| 29 | 5.11 | Sn 76% | 1.87 | 0.46 | 0.30 | 0.87 |
| 30 | 5.13 | Sn 79% | 2.48 | 0.06 | 0.20 | 0.91 |
| 31 | 5.30 | Sn 63% | 0.99 | 0.49 | 0.42 | 0.63 |
| 32 | 5.39 | O 47% | 0.89 | 0.99 | 0.16 | 0.68 |
| 33 | 5.52 | Sn 49% | 0.96 | 0.38 | 0.89 | 0.74 |
| 34 | 5.62 | V 40% | 0.39 | 0.73 | 0.45 | 0.52 |
| 35 | 5.84 | V 46% | 0.87 | 0.35 | 0.79 | 0.67 |
| 36 | 5.92 | Sn 49% | 0.37 | 0.21 | 0.14 | 0.24 |
| 37 | 6.07 | Sn 48% | 0.06 | 0.59 | 0.62 | 0.42 |
| 38 | 6.14 | V 35% | 0.16 | 0.67 | 0.91 | 0.58 |
| 39 | 6.24 | V 40% | 0.14 | 0.59 | 0.94 | 0.55 |
| 40 | 6.44 | V 48% | 0.64 | 0.85 | 1.29 | 0.93 |
| 41 | 6.55 | O 50% | 0.46 | 0.38 | −0.09 | 0.25 |
| 42 | 6.64 | V 37% | 0.30 | 0.25 | 0.56 | 0.37 |
| 43 | 6.86 | O 50% | 1.30 | 0.97 | 0.48 | 0.92 |
| 44 | 6.97 | O 47% | 0.50 | 0.42 | 0.62 | 0.51 |
| 45 | 7.07 | O 70% | 0.28 | −0.02 | −0.25 | 0.00 |
| 46 | 7.45 | O 41% | 0.73 | 0.32 | 0.40 | 0.48 |
| 47 | 7.50 | O 49% | 0.51 | 0.42 | 0.63 | 0.52 |
| 48 | 7.65 | V 55% | 0.60 | 0.49 | 0.76 | 0.62 |
| 49 | 7.99 | O 61% | 1.25 | 0.49 | 0.35 | 0.70 |
| 50 | 8.03 | O 68% | 0.70 | 0.46 | 0.28 | 0.48 |
| 51 | 8.25 | O 50% | 0.67 | 0.59 | 0.38 | 0.54 |
| 52 | 8.37 | O 68% | 0.56 | 0.59 | 0.36 | 0.50 |
| 53 | 8.41 | O 63% | 0.94 | 0.42 | 0.06 | 0.47 |
| 54 | 8.52 | O 70% | 0.74 | 0.54 | −0.03 | 0.42 |
| 55 | 8.79 | O 70% | 0.73 | 0.74 | 0.26 | 0.58 |
| 56 | 8.87 | O 51% | 0.76 | 0.61 | 0.49 | 0.62 |
| 57 | 8.98 | O 46% | 0.52 | 0.92 | 0.25 | 0.56 |
| 58 | 9.10 | O 51% | 0.69 | 0.60 | 0.34 | 0.54 |
| 59 | 9.50 | O 45% | 1.02 | 0.65 | 1.21 | 0.96 |
| 60 | 9.75 | O 55% | 1.30 | 0.37 | 0.70 | 0.79 |
| 61 | 10.05 | Sn 44% | 1.26 | 0.42 | 0.81 | 0.83 |
| 62 | 10.16 | O 55% | 1.08 | 0.61 | 1.26 | 0.98 |
| 63 | 10.25 | O 53% | 1.36 | 0.34 | 0.81 | 0.84 |
| 64 | 10.43 | V 42% | 1.30 | 0.65 | 0.91 | 0.96 |
| 65 | 10.53 | O 54% | 1.41 | 0.47 | 0.82 | 0.90 |
| 66 | 10.61 | O 57% | 1.61 | 0.44 | 1.16 | 1.07 |
| 67 | 10.87 | O 66% | 0.78 | 0.72 | 0.96 | 0.82 |
| 68 | 11.12 | O 92% | 1.06 | 0.11 | 1.40 | 0.86 |
| 69 | 11.29 | O 85% | 0.78 | 0.81 | 1.04 | 0.88 |
| 70 | 11.32 | O 65% | 1.51 | 0.39 | 1.03 | 0.98 |
| 71 | 11.64 | O 76% | 0.99 | 0.96 | 0.88 | 0.94 |
| 72 | 11.85 | O 64% | 1.54 | 0.60 | 0.90 | 1.01 |
| 73 | 12.17 | O 76% | 1.80 | 0.64 | 1.00 | 1.15 |
| 74 | 12.20 | O 79% | 0.96 | 1.13 | 0.97 | 1.02 |
| 75 | 12.27 | O 75% | 1.78 | 0.68 | 0.58 | 1.01 |
| 76 | 12.41 | O 67% | 1.22 | 0.52 | 0.89 | 0.88 |
| 77 | 12.62 | O 76% | 0.98 | 0.57 | 0.84 | 0.80 |
| 78 | 12.67 | O 79% | 1.02 | 0.44 | 0.79 | 0.75 |
| 79 | 12.73 | O 77% | 1.10 | 0.83 | 0.92 | 0.95 |
| 80 | 12.98 | O 75% | 1.04 | 0.79 | 0.84 | 0.89 |
| 81 | 13.16 | O 93% | 1.57 | 0.61 | 0.85 | 1.01 |
| 82 | 13.31 | O 82% | 1.45 | 0.35 | 0.65 | 0.82 |
| 83 | 13.46 | O 91% | 1.33 | 0.59 | 0.64 | 0.85 |
| 84 | 13.59 | O 84% | 1.04 | 0.46 | 0.71 | 0.73 |
| 85 | 13.72 | O 90% | 1.37 | 0.57 | 0.62 | 0.85 |
| 86 | 13.88 | O 89% | 1.17 | 0.48 | 0.87 | 0.84 |
| 87 | 13.98 | O 80% | 1.11 | 0.53 | 0.63 | 0.76 |
| 88 | 14.13 | O 88% | 1.27 | 0.57 | 0.69 | 0.85 |
| 89 | 14.28 | O 83% | 0.99 | 0.51 | 0.62 | 0.71 |
| 90 | 14.34 | O 84% | 1.37 | 0.42 | 0.90 | 0.90 |
| 91 | 14.42 | O 88% | 1.15 | 0.62 | 0.92 | 0.90 |
| 92 | 14.45 | O 90% | 1.15 | 0.43 | 0.80 | 0.79 |
| 93 | 14.69 | O 88% | 1.19 | 0.58 | 0.70 | 0.82 |
| 94 | 14.73 | O 86% | 1.34 | 0.52 | 1.08 | 0.98 |
| 95 | 14.85 | O 83% | 0.97 | 0.21 | 0.59 | 0.59 |
| 96 | 15.07 | O 91% | 0.85 | 0.44 | 0.55 | 0.61 |
| 97 | 15.30 | O 78% | 1.01 | 0.26 | 0.71 | 0.66 |
| 98 | 15.72 | O 91% | 0.86 | 0.35 | 0.61 | 0.61 |
| 99 | 15.81 | O 91% | 1.24 | 0.44 | 0.79 | 0.82 |
| 100 | 15.89 | O 93% | 1.26 | 0.55 | 0.83 | 0.88 |
| 101 | 15.97 | O 94% | 1.04 | 0.58 | 0.87 | 0.83 |
| 102 | 16.06 | O 94% | 1.22 | 0.66 | 0.73 | 0.87 |
| 103 | 16.23 | O 93% | 1.28 | 0.47 | 0.69 | 0.81 |
| 104 | 16.33 | O 95% | 0.91 | 0.45 | 0.61 | 0.66 |
| 105 | 16.47 | O 94% | 0.93 | 0.49 | 0.72 | 0.71 |
| 106 | 16.73 | O 93% | 0.67 | 0.33 | 0.55 | 0.52 |
| 107 | 16.82 | O 89% | 1.00 | 0.51 | 0.85 | 0.78 |
| 108 | 16.93 | O 95% | 1.41 | 0.57 | 0.66 | 0.88 |
| 109 | 17.09 | O 93% | 1.10 | 0.54 | 0.89 | 0.84 |
| 110 | 17.28 | O 92% | 1.22 | 0.49 | 0.71 | 0.81 |
| 111 | 17.37 | O 96% | 0.87 | 0.39 | 0.66 | 0.64 |
| 112 | 17.81 | O 93% | 0.51 | 0.48 | 0.66 | 0.55 |
| 113 | 18.32 | O 97% | 1.08 | 0.48 | 0.85 | 0.80 |
| 114 | 18.51 | O 92% | 0.55 | 0.58 | 1.05 | 0.73 |
| 115 | 18.75 | O 95% | 0.35 | 0.43 | 1.30 | 0.70 |
| 116 | 19.00 | O 96% | 0.57 | 0.36 | 1.34 | 0.75 |
| 117 | 19.19 | O 95% | 0.05 | 0.54 | 0.60 | 0.39 |
| 118 | 19.77 | O 96% | 0.61 | 0.79 | 1.05 | 0.82 |
| 119 | 20.19 | O 96% | 0.60 | 0.59 | 1.03 | 0.74 |
| 120 | 20.32 | O 96% | 0.61 | 0.69 | 1.28 | 0.86 |
| 121 | 20.36 | O 95% | 0.59 | 0.57 | 0.98 | 0.72 |
| 122 | 20.67 | O 95% | 0.60 | 0.50 | 0.96 | 0.69 |
| 123 | 21.65 | O 96% | 0.71 | 0.65 | 1.10 | 0.82 |
| 124 | 22.40 | O 95% | 0.79 | 0.51 | 0.93 | 0.74 |
| 125 | 22.74 | O 95% | 0.75 | 0.59 | 0.98 | 0.77 |
| 126 | 29.72 | O 76% | 0.04 | −0.24 | −0.20 | −0.13 |

Over the whole mesh, with the branches numbered by frequency at each wave vector:

| Branch | Range (THz) | Mean γ | Its standard deviation | Heat capacity at 300 K (k) | Mostly |
| --- | --- | --- | --- | --- | --- |
| 1 | 0.39 to 1.93 | 1.12 | 0.61 | 0.995 | Sn 70% |
| 2 | 0.49 to 2.10 | 1.07 | 0.39 | 0.994 | Sn 76% |
| 3 | 0.77 to 2.23 | 1.25 | 0.58 | 0.992 | Sn 81% |
| 4 | 1.48 to 2.36 | 1.34 | 0.64 | 0.991 | Sn 84% |
| 5 | 1.70 to 2.51 | 1.17 | 0.67 | 0.989 | Sn 83% |
| 6 | 2.06 to 2.74 | 1.02 | 0.63 | 0.988 | Sn 85% |
| 7 | 2.18 to 2.84 | 0.83 | 0.61 | 0.986 | Sn 84% |
| 8 | 2.29 to 2.92 | 0.44 | 0.36 | 0.984 | Sn 78% |
| 9 | 2.39 to 3.17 | 0.49 | 0.42 | 0.982 | Sn 76% |
| 10 | 2.75 to 3.27 | 0.37 | 0.47 | 0.981 | Sn 78% |
| 11 | 2.97 to 3.34 | 0.30 | 0.38 | 0.979 | Sn 76% |
| 12 | 3.03 to 3.43 | 0.32 | 0.28 | 0.978 | Sn 75% |
| 13 | 3.15 to 3.58 | 0.41 | 0.30 | 0.976 | Sn 73% |
| 14 | 3.22 to 3.64 | 0.48 | 0.34 | 0.975 | Sn 69% |
| 15 | 3.33 to 3.82 | 0.66 | 0.34 | 0.973 | Sn 62% |
| 16 | 3.51 to 3.95 | 0.76 | 0.28 | 0.971 | Sn 58% |
| 17 | 3.57 to 4.04 | 0.67 | 0.23 | 0.970 | Sn 59% |
| 18 | 3.69 to 4.09 | 0.65 | 0.22 | 0.968 | Sn 57% |
| 19 | 3.88 to 4.18 | 0.54 | 0.24 | 0.966 | Sn 59% |
| 20 | 3.98 to 4.26 | 0.47 | 0.23 | 0.964 | Sn 60% |
| 21 | 4.06 to 4.35 | 0.55 | 0.18 | 0.963 | Sn 56% |
| 22 | 4.23 to 4.41 | 0.54 | 0.16 | 0.961 | Sn 56% |
| 23 | 4.33 to 4.50 | 0.53 | 0.15 | 0.959 | Sn 60% |
| 24 | 4.42 to 4.60 | 0.54 | 0.17 | 0.958 | Sn 59% |
| 25 | 4.48 to 4.72 | 0.51 | 0.15 | 0.956 | Sn 59% |
| 26 | 4.65 to 4.80 | 0.57 | 0.16 | 0.954 | Sn 57% |
| 27 | 4.75 to 4.96 | 0.63 | 0.18 | 0.952 | Sn 56% |
| 28 | 4.83 to 5.14 | 0.60 | 0.17 | 0.950 | Sn 59% |
| 29 | 4.91 to 5.29 | 0.61 | 0.16 | 0.947 | Sn 64% |
| 30 | 5.02 to 5.39 | 0.56 | 0.16 | 0.945 | Sn 58% |
| 31 | 5.12 to 5.51 | 0.54 | 0.11 | 0.942 | Sn 48% |
| 32 | 5.32 to 5.64 | 0.55 | 0.09 | 0.939 | Sn 42% |
| 33 | 5.48 to 5.82 | 0.58 | 0.12 | 0.936 | Sn 38% |
| 34 | 5.62 to 5.95 | 0.57 | 0.11 | 0.932 | V 33% |
| 35 | 5.74 to 6.18 | 0.50 | 0.11 | 0.929 | Sn 33% |
| 36 | 5.85 to 6.31 | 0.58 | 0.14 | 0.925 | V 33% |
| 37 | 5.94 to 6.47 | 0.58 | 0.15 | 0.923 | V 32% |
| 38 | 6.09 to 6.57 | 0.55 | 0.15 | 0.920 | O 31% |
| 39 | 6.22 to 6.66 | 0.44 | 0.12 | 0.917 | Sn 32% |
| 40 | 6.42 to 6.72 | 0.44 | 0.20 | 0.913 | O 35% |
| 41 | 6.54 to 6.84 | 0.45 | 0.15 | 0.910 | O 36% |
| 42 | 6.66 to 6.96 | 0.51 | 0.15 | 0.907 | O 41% |
| 43 | 6.81 to 7.10 | 0.54 | 0.17 | 0.904 | O 42% |
| 44 | 6.95 to 7.18 | 0.56 | 0.16 | 0.900 | O 46% |
| 45 | 7.02 to 7.29 | 0.53 | 0.20 | 0.898 | O 48% |
| 46 | 7.16 to 7.47 | 0.48 | 0.13 | 0.893 | O 50% |
| 47 | 7.37 to 7.64 | 0.50 | 0.12 | 0.888 | O 44% |
| 48 | 7.57 to 7.81 | 0.50 | 0.13 | 0.883 | O 45% |
| 49 | 7.63 to 8.01 | 0.59 | 0.12 | 0.879 | O 51% |
| 50 | 7.76 to 8.13 | 0.58 | 0.09 | 0.875 | O 55% |
| 51 | 7.91 to 8.26 | 0.57 | 0.06 | 0.871 | O 54% |
| 52 | 8.01 to 8.35 | 0.54 | 0.06 | 0.867 | O 56% |
| 53 | 8.13 to 8.46 | 0.54 | 0.08 | 0.864 | O 55% |
| 54 | 8.33 to 8.59 | 0.52 | 0.08 | 0.860 | O 54% |
| 55 | 8.58 to 8.83 | 0.61 | 0.10 | 0.853 | O 50% |
| 56 | 8.69 to 9.02 | 0.65 | 0.12 | 0.848 | O 44% |
| 57 | 8.87 to 9.19 | 0.71 | 0.11 | 0.843 | O 46% |
| 58 | 9.03 to 9.46 | 0.74 | 0.11 | 0.836 | O 49% |
| 59 | 9.21 to 9.70 | 0.79 | 0.10 | 0.829 | O 50% |
| 60 | 9.47 to 9.86 | 0.81 | 0.10 | 0.823 | O 56% |
| 61 | 9.51 to 10.04 | 0.83 | 0.11 | 0.819 | O 50% |
| 62 | 9.56 to 10.26 | 0.85 | 0.07 | 0.813 | O 52% |
| 63 | 9.76 to 10.38 | 0.84 | 0.04 | 0.808 | O 47% |
| 64 | 9.90 to 10.47 | 0.86 | 0.07 | 0.804 | O 48% |
| 65 | 10.10 to 10.57 | 0.86 | 0.07 | 0.800 | O 53% |
| 66 | 10.24 to 10.76 | 0.80 | 0.08 | 0.795 | O 55% |
| 67 | 10.49 to 10.86 | 0.86 | 0.05 | 0.789 | O 52% |
| 68 | 10.75 to 11.15 | 0.75 | 0.11 | 0.778 | O 77% |
| 69 | 11.05 to 11.35 | 0.91 | 0.19 | 0.771 | O 80% |
| 70 | 11.32 to 11.54 | 1.03 | 0.10 | 0.763 | O 77% |
| 71 | 11.43 to 11.77 | 0.94 | 0.09 | 0.756 | O 78% |
| 72 | 11.62 to 11.95 | 0.92 | 0.10 | 0.750 | O 73% |
| 73 | 11.86 to 12.19 | 1.05 | 0.14 | 0.742 | O 74% |
| 74 | 12.03 to 12.25 | 1.00 | 0.07 | 0.737 | O 76% |
| 75 | 12.22 to 12.35 | 1.04 | 0.10 | 0.732 | O 80% |
| 76 | 12.32 to 12.52 | 0.95 | 0.04 | 0.726 | O 83% |
| 77 | 12.48 to 12.69 | 0.95 | 0.07 | 0.721 | O 83% |
| 78 | 12.61 to 12.87 | 0.92 | 0.07 | 0.717 | O 80% |
| 79 | 12.70 to 13.05 | 0.94 | 0.04 | 0.710 | O 83% |
| 80 | 12.89 to 13.16 | 0.86 | 0.06 | 0.704 | O 83% |
| 81 | 13.17 to 13.37 | 0.90 | 0.05 | 0.695 | O 88% |
| 82 | 13.28 to 13.45 | 0.82 | 0.04 | 0.692 | O 87% |
| 83 | 13.42 to 13.65 | 0.79 | 0.08 | 0.686 | O 87% |
| 84 | 13.54 to 13.84 | 0.84 | 0.06 | 0.681 | O 85% |
| 85 | 13.72 to 13.93 | 0.88 | 0.06 | 0.675 | O 87% |
| 86 | 13.82 to 14.03 | 0.82 | 0.05 | 0.671 | O 89% |
| 87 | 13.90 to 14.21 | 0.81 | 0.06 | 0.666 | O 88% |
| 88 | 14.09 to 14.27 | 0.83 | 0.05 | 0.662 | O 87% |
| 89 | 14.17 to 14.52 | 0.80 | 0.08 | 0.658 | O 87% |
| 90 | 14.23 to 14.64 | 0.82 | 0.08 | 0.653 | O 88% |
| 91 | 14.36 to 14.86 | 0.78 | 0.07 | 0.647 | O 90% |
| 92 | 14.48 to 14.99 | 0.74 | 0.11 | 0.642 | O 90% |
| 93 | 14.63 to 15.11 | 0.75 | 0.07 | 0.637 | O 90% |
| 94 | 14.68 to 15.23 | 0.73 | 0.12 | 0.634 | O 90% |
| 95 | 14.85 to 15.43 | 0.71 | 0.13 | 0.628 | O 90% |
| 96 | 15.05 to 15.58 | 0.77 | 0.06 | 0.621 | O 88% |
| 97 | 15.28 to 15.68 | 0.72 | 0.09 | 0.614 | O 84% |
| 98 | 15.63 to 15.75 | 0.76 | 0.06 | 0.606 | O 90% |
| 99 | 15.73 to 15.86 | 0.81 | 0.07 | 0.603 | O 92% |
| 100 | 15.80 to 16.01 | 0.91 | 0.09 | 0.598 | O 93% |
| 101 | 15.98 to 16.12 | 0.84 | 0.07 | 0.594 | O 92% |
| 102 | 16.06 to 16.23 | 0.80 | 0.06 | 0.590 | O 93% |
| 103 | 16.16 to 16.39 | 0.77 | 0.08 | 0.584 | O 92% |
| 104 | 16.32 to 16.48 | 0.76 | 0.05 | 0.581 | O 92% |
| 105 | 16.39 to 16.66 | 0.74 | 0.06 | 0.576 | O 93% |
| 106 | 16.54 to 16.78 | 0.73 | 0.07 | 0.571 | O 93% |
| 107 | 16.67 to 16.90 | 0.69 | 0.07 | 0.565 | O 92% |
| 108 | 16.87 to 16.98 | 0.74 | 0.07 | 0.561 | O 93% |
| 109 | 17.00 to 17.21 | 0.72 | 0.12 | 0.556 | O 91% |
| 110 | 17.19 to 17.44 | 0.73 | 0.05 | 0.548 | O 92% |
| 111 | 17.37 to 17.61 | 0.64 | 0.04 | 0.541 | O 90% |
| 112 | 17.80 to 18.09 | 0.62 | 0.03 | 0.525 | O 93% |
| 113 | 18.17 to 18.40 | 0.70 | 0.07 | 0.513 | O 94% |
| 114 | 18.37 to 18.83 | 0.75 | 0.05 | 0.501 | O 93% |
| 115 | 18.72 to 18.98 | 0.69 | 0.05 | 0.494 | O 93% |
| 116 | 18.95 to 19.17 | 0.76 | 0.05 | 0.487 | O 94% |
| 117 | 19.22 to 19.45 | 0.55 | 0.09 | 0.476 | O 94% |
| 118 | 19.47 to 19.80 | 0.72 | 0.08 | 0.466 | O 95% |
| 119 | 20.02 to 20.24 | 0.71 | 0.04 | 0.449 | O 95% |
| 120 | 20.31 to 20.65 | 0.77 | 0.05 | 0.439 | O 95% |
| 121 | 20.35 to 20.95 | 0.77 | 0.04 | 0.434 | O 95% |
| 122 | 20.66 to 21.32 | 0.73 | 0.03 | 0.423 | O 96% |
| 123 | 21.56 to 22.04 | 0.81 | 0.01 | 0.398 | O 96% |
| 124 | 21.85 to 22.49 | 0.73 | 0.02 | 0.384 | O 96% |
| 125 | 22.30 to 22.73 | 0.77 | 0.01 | 0.375 | O 95% |
| 126 | 29.70 to 29.89 | −0.13 | 0.00 | 0.197 | O 76% |

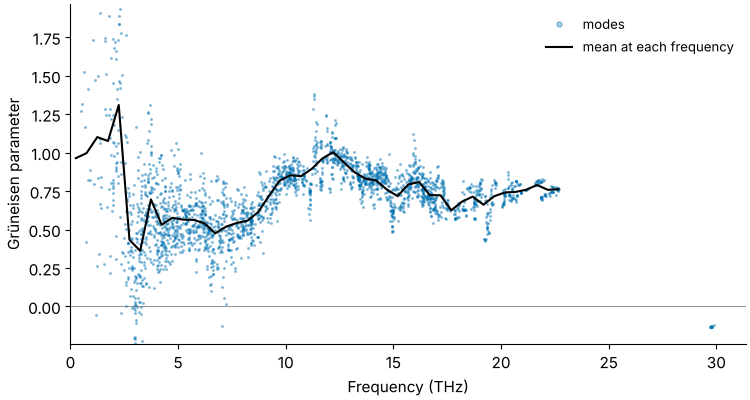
The volume Grüneisen parameters of 2,500 modes of ordering F2-1 picked at random from the mesh, of which 23 lie outside the plot. A positive one softens as the crystal swells. Modes with a negative one hold 1.3% of the heat capacity at 300 K.

#### Expansion to first order

Warming at a fixed cell builds up a thermal pressure, positive in compression, whose slope with temperature is Σ c·γᵢ/V over the modes, where c is a mode's heat capacity. Letting the cell yield turns that into α = S·Σ c·γ/V. At 300 K, Cv = 2.3069 k per atom and V = 13.155 Å³ per atom, so Cv/V = 2.4212 MPa/K.

| Direction | γ, weighted by heat capacity | Thermal pressure's slope (MPa/K) | α (10⁻⁶/K) |
| --- | --- | --- | --- |
| xx | 0.869 | 2.105 | 5.93 |
| yy | 0.503 | 1.218 | 5.77 |
| zz | 0.732 | 1.773 | 5.95 |
| yz | −0.043 | −0.105 | 3.52 |
| xz | 0.035 | 0.085 | 1.63 |
| xy | 0.075 | 0.182 | 3.94 |

The first three add up to a volume coefficient of 17.7×10⁻⁶/K, and the shears are engineering strains. The tensor's principal values are 3.6, 5.1, 8.9×10⁻⁶/K. Zero-point motion alone swells the static cell by 0.57% in volume. The heat capacity at constant pressure adds T·V·α·C·α, which is 0.0087 k per atom at 300 K.

| T (K) | γ = αBV/Cv | α along a (10⁻⁶/K) | along b | along c | α volume | Volume over the static one (%) | Cp (J/(K mol of atoms)) |
| --- | --- | --- | --- | --- | --- | --- | --- |
| 30 | 0.917 | 0.08 | 0.42 | 0.59 | 1.46 | 0.574 | 1.054 |
| 40 | 0.790 | 0.26 | 0.64 | 0.91 | 2.33 | 0.576 | 1.958 |
| 50 | 0.717 | 0.49 | 0.88 | 1.17 | 3.19 | 0.578 | 2.948 |
| 75 | 0.640 | 1.18 | 1.55 | 1.65 | 5.25 | 0.589 | 5.440 |
| 100 | 0.618 | 1.91 | 2.19 | 2.09 | 7.25 | 0.605 | 7.789 |
| 125 | 0.612 | 2.65 | 2.76 | 2.57 | 9.17 | 0.625 | 9.963 |
| 150 | 0.610 | 3.35 | 3.26 | 3.07 | 10.96 | 0.650 | 11.930 |
| 200 | 0.611 | 4.51 | 4.04 | 3.97 | 13.93 | 0.713 | 15.170 |
| 250 | 0.611 | 5.34 | 4.58 | 4.69 | 16.10 | 0.788 | 17.544 |
| 300 | 0.611 | 5.93 | 4.97 | 5.23 | 17.65 | 0.873 | 19.253 |
| 350 | 0.611 | 6.34 | 5.25 | 5.62 | 18.76 | 0.964 | 20.491 |
| 400 | 0.610 | 6.64 | 5.45 | 5.92 | 19.57 | 1.060 | 21.403 |
| 450 | 0.610 | 6.86 | 5.59 | 6.14 | 20.17 | 1.159 | 22.089 |
| 500 | 0.610 | 7.03 | 5.71 | 6.30 | 20.63 | 1.262 | 22.617 |
| 600 | 0.609 | 7.26 | 5.86 | 6.54 | 21.25 | 1.471 | 23.362 |
| 700 | 0.609 | 7.40 | 5.96 | 6.69 | 21.65 | 1.686 | 23.854 |
| 800 | 0.609 | 7.50 | 6.02 | 6.79 | 21.92 | 1.904 | 24.199 |
| 900 | 0.609 | 7.56 | 6.07 | 6.86 | 22.11 | 2.124 | 24.454 |
| 1000 | 0.609 | 7.61 | 6.10 | 6.91 | 22.24 | 2.346 | 24.651 |

Under 30 K the mesh is too coarse for the few modes that count.

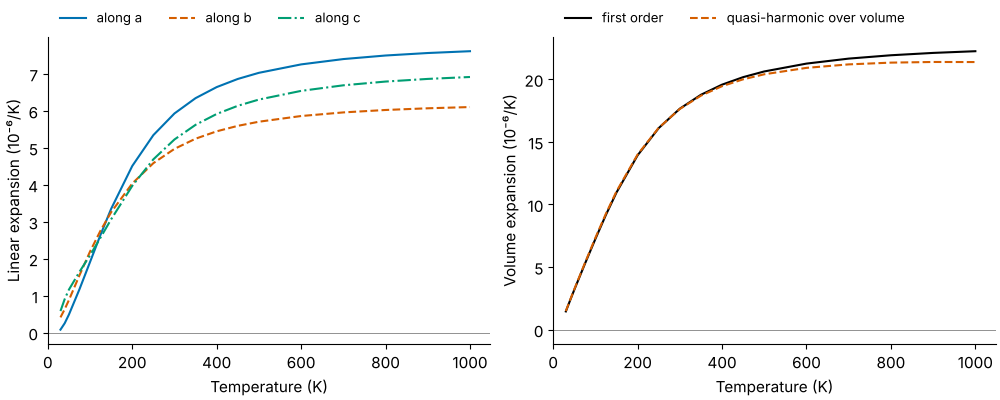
The coefficients of thermal expansion of ordering F2-1, along the conventional cell's axes to first order (left) and of its volume (right). The quasi-harmonic curve ends where its least free energy leaves the volumes in the fit, or at 1,000 K.

#### The quasi-harmonic approximation over volume

At each of these volumes the cell's shape and the atoms were relaxed in the static potential, and the phonons were calculated again. Energies are in meV per atom, the static one being measured from the static minimum.

| Change (%) | Volume (Å³/atom) | Static energy | Static pressure (GPa) | Lowest mode (THz) | Mean (THz) | Phonons' free energy at 0 K | 300 K | 600 K | 900 K | In the fit |
| --- | --- | --- | --- | --- | --- | --- | --- | --- | --- | --- |
| −3.5 | 12.694 | 4.59 | 3.336 | 0.41 | 10.874 | 67.46 | 40.30 | −44.69 | −166.55 | yes |
| −2.0 | 12.891 | 1.44 | 1.802 | 0.40 | 10.766 | 66.79 | 39.30 | −46.37 | −168.97 | yes |
| −1.0 | 13.023 | 0.35 | 0.868 | 0.40 | 10.699 | 66.37 | 38.67 | −47.43 | −170.51 | yes |
| 0.0 | 13.155 | 0.00 | 0.000 | 0.39 | 10.634 | 65.97 | 38.05 | −48.46 | −172.00 | yes |
| 1.0 | 13.286 | 0.34 | −0.807 | 0.38 | 10.571 | 65.58 | 37.45 | −49.49 | −173.48 | yes |
| 2.0 | 13.418 | 1.31 | −1.553 | 0.38 | 10.511 | 65.21 | 36.87 | −50.47 | −174.90 | yes |
| 3.5 | 13.615 | 3.86 | −2.562 | 0.37 | 10.427 | 64.68 | 36.06 | −51.86 | −176.91 | yes |
| 5.0 | 13.812 | 7.56 | −3.436 | 0.36 | 10.352 | 64.22 | 35.34 | −53.07 | −178.67 | yes |
| 7.0 | 14.075 | 14.06 | −4.440 | 0.34 | 10.260 | 63.65 | 34.48 | −54.53 | −180.78 | yes |
| 9.5 | 14.404 | 24.23 | −5.447 | 0.32 | 10.159 | 63.02 | 33.49 | −56.21 | −183.21 | yes |

The static energy is fitted by a third-order Birch–Murnaghan curve, which gives the calculated pressures within 0.04 GPa, and the phonons' free energy by a parabola, which misses it at 300 K by at most 0.026 meV per atom. Their sum F is least at the equilibrium volume. There B = V·∂²F/∂V², α = (∂s/∂V)/B with s the entropy, and Cp = Cv + T·V·B·α².

| T (K) | Volume (Å³/atom) | B (GPa) | α volume (10⁻⁶/K) | The same to first order | Cp (J/(K mol of atoms)) |
| --- | --- | --- | --- | --- | --- |
| 0 | 13.2281 | 82.6 | 0.0 | 0.0 | 0.000 |
| 50 | 13.2289 | 82.6 | 3.2 | 3.2 | 2.966 |
| 75 | 13.2302 | 82.5 | 5.3 | 5.2 | 5.465 |
| 100 | 13.2324 | 82.5 | 7.3 | 7.2 | 7.821 |
| 125 | 13.2354 | 82.5 | 9.3 | 9.2 | 10.001 |
| 150 | 13.2384 | 82.4 | 11.1 | 11.0 | 11.973 |
| 200 | 13.2469 | 82.3 | 14.0 | 13.9 | 15.213 |
| 250 | 13.2567 | 82.1 | 16.1 | 16.1 | 17.584 |
| 300 | 13.2683 | 81.9 | 17.6 | 17.7 | 19.286 |
| 350 | 13.2802 | 81.7 | 18.7 | 18.8 | 20.515 |
| 400 | 13.2926 | 81.5 | 19.4 | 19.6 | 21.419 |
| 450 | 13.3059 | 81.3 | 20.0 | 20.2 | 22.098 |
| 500 | 13.3196 | 81.1 | 20.4 | 20.6 | 22.618 |
| 600 | 13.3469 | 80.7 | 20.9 | 21.3 | 23.347 |
| 700 | 13.3752 | 80.3 | 21.2 | 21.7 | 23.823 |
| 800 | 13.4038 | 80.0 | 21.3 | 21.9 | 24.152 |
| 900 | 13.4324 | 79.6 | 21.4 | 22.1 | 24.391 |
| 1000 | 13.4611 | 79.3 | 21.4 | 22.2 | 24.572 |

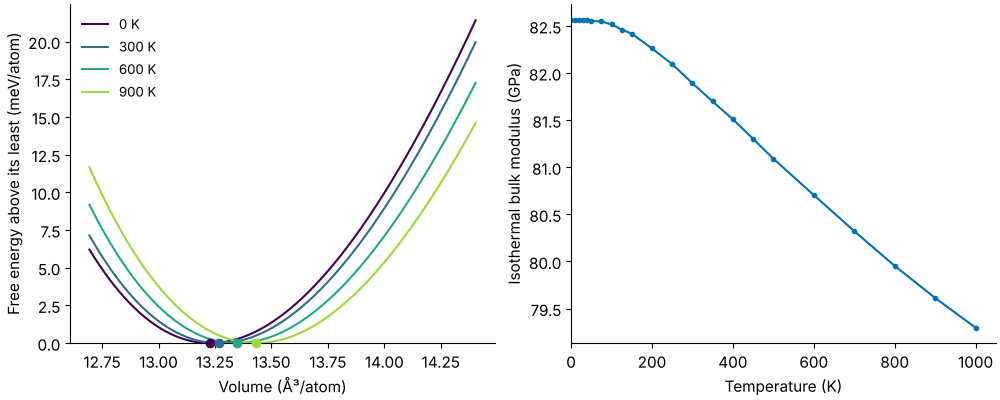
The fitted quasi-harmonic free energy of ordering F2-1 against volume, each curve measured from its own lowest value, with a dot on each minimum that lies inside the range (left). The bulk modulus is the curvature at the minimum (right).

#### Error bars

The first-order calculation was repeated with a supercell of 1386 atoms, a mesh of 8×6×4 and strains of ±1.0%. Its lowest mode is 0.47 THz. At 300 K the two runs give the following.

| Run | α along a (10⁻⁶/K) | along b | along c | α volume | γ = αBV/Cv | Static B (GPa) | Cp (J/(K mol of atoms)) | Entropy (J/(K mol of atoms)) |
| --- | --- | --- | --- | --- | --- | --- | --- | --- |
| Main | 5.93 | 4.97 | 5.23 | 17.65 | 0.61 | 83.79 | 19.25 | 19.76 |
| Repeated | 5.97 | 5.20 | 5.21 | 17.88 | 0.62 | 83.82 | 19.25 | 19.76 |

The fit over volume was repeated without an outer volume.

| Fit | B (GPa) | α volume (10⁻⁶/K) |
| --- | --- | --- |
| All volumes | 81.89 | 17.63 |
| Without the smallest | 82.41 | 17.68 |
| Without the largest | 81.88 | 17.63 |

| Value | Source | Arithmetic | Change |
| --- | --- | --- | --- |
| Volume expansion, first order (10⁻⁶/K) | supercell, mesh and strain | 17.88 − 17.65 | 0.23 |
| Volume expansion, first order (10⁻⁶/K) | the two theories | 17.63 − 17.65 | −0.02 |
| Volume expansion, quasi-harmonic over volume (10⁻⁶/K) | the two theories | 17.65 − 17.63 | 0.02 |
| Volume expansion, quasi-harmonic over volume (10⁻⁶/K) | the fit's range | 17.68 − 17.63 | 0.05 |
| Grüneisen parameter, αBV/Cv | supercell, mesh and strain | 0.62 − 0.61 | 0.01 |
| Grüneisen parameter, αBV/Cv | the two theories | −0.02 × 0.0346, which is BV/Cv in 10⁶ K | 0.00 |
| Cp (J/(K mol of atoms)) | supercell, mesh and strain | 19.25 − 19.25 | 0.00 |
| Cp (J/(K mol of atoms)) | the expansion's bar | 2 × 0.23/17.65 × 0.07, which is Cp − Cv | 0.00 |
| Vibrational entropy (J/(K mol of atoms)) | supercell, mesh and strain | 19.76 − 19.76 | 0.00 |
| Static bulk modulus (GPa) | supercell, mesh and strain | 83.82 − 83.79 | 0.03 |
| Bulk modulus, quasi-harmonic over volume (GPa) | the fit's range | 82.41 − 81.89 | 0.52 |

A value's bar is the root of the sum of the squares of its changes, and at least one in the last place that is printed.

### Ordering F2-5

The ordering (P1, 42 atoms) was taken from DFT and relaxed again in the learned potential, since phonons need a structure at rest in the forces that are used. Its volume went from 13.319 to 13.194 Å³ per atom, a change of −0.9%, and the furthest that an atom moved within the cell was 0.051 Å. The conventional cell is then a = 6.211, b = 7.290 and c = 12.786 Å, with α = 98.1°, β = 96.9° and γ = 101.9°.

The force constants come from moving each of the 42 atoms of the primitive cell by ±0.02 Å along three axes, in a supercell of 3066 atoms whose shortest repeat is 36.7 Å. On a mesh of 10×8×4 wave vectors, which avoids Γ, the frequencies reach 29.87 THz and average 10.63 THz. The lowest is 0.37 THz, so none is imaginary.

The mesh's modes are spread as follows, per atom of the crystal. Each mode is divided among the elements by their shares of its kinetic energy.

| Frequency (THz) | All | O | Cl | V | Sn |
| --- | --- | --- | --- | --- | --- |
| 0.00 to 1.00 | 0.0051 | 0.0009 | 0.0002 | 0.0008 | 0.0032 |
| 1.00 to 1.99 | 0.0591 | 0.0072 | 0.0021 | 0.0065 | 0.0433 |
| 1.99 to 2.99 | 0.1565 | 0.0125 | 0.0045 | 0.0105 | 0.1291 |
| 2.99 to 3.98 | 0.2180 | 0.0233 | 0.0290 | 0.0174 | 0.1483 |
| 3.98 to 4.98 | 0.2229 | 0.0374 | 0.0270 | 0.0286 | 0.1299 |
| 4.98 to 5.97 | 0.1682 | 0.0368 | 0.0202 | 0.0399 | 0.0711 |
| 5.97 to 6.97 | 0.1807 | 0.0602 | 0.0208 | 0.0550 | 0.0447 |
| 6.97 to 7.97 | 0.1580 | 0.0735 | 0.0097 | 0.0443 | 0.0306 |
| 7.97 to 8.96 | 0.1723 | 0.0869 | 0.0170 | 0.0418 | 0.0266 |
| 8.96 to 9.96 | 0.1439 | 0.0747 | 0.0051 | 0.0407 | 0.0234 |
| 9.96 to 10.95 | 0.1381 | 0.0741 | 0.0027 | 0.0401 | 0.0213 |
| 10.95 to 11.95 | 0.1083 | 0.0821 | 0.0008 | 0.0185 | 0.0070 |
| 11.95 to 12.95 | 0.1324 | 0.1076 | 0.0016 | 0.0192 | 0.0041 |
| 12.95 to 13.94 | 0.1690 | 0.1474 | 0.0008 | 0.0173 | 0.0036 |
| 13.94 to 14.94 | 0.1824 | 0.1640 | 0.0005 | 0.0133 | 0.0046 |
| 14.94 to 15.93 | 0.1580 | 0.1432 | 0.0002 | 0.0099 | 0.0047 |
| 15.93 to 16.93 | 0.1699 | 0.1577 | 0.0002 | 0.0058 | 0.0062 |
| 16.93 to 17.92 | 0.1189 | 0.1103 | 0.0002 | 0.0045 | 0.0039 |
| 17.92 to 18.92 | 0.0670 | 0.0627 | 0.0001 | 0.0018 | 0.0023 |
| 18.92 to 19.92 | 0.0854 | 0.0801 | 0.0001 | 0.0026 | 0.0026 |
| 19.92 to 20.91 | 0.0740 | 0.0699 | 0.0000 | 0.0022 | 0.0019 |
| 20.91 to 21.91 | 0.0609 | 0.0578 | 0.0000 | 0.0017 | 0.0013 |
| 21.91 to 22.90 | 0.0271 | 0.0260 | 0.0000 | 0.0005 | 0.0006 |
| 28.88 to 29.87 | 0.0238 | 0.0180 | 0.0000 | 0.0058 | 0.0000 |

#### Heat capacity and entropy

With x = hν/kT, a mode adds k·x²eˣ/(eˣ − 1)² to the heat capacity, k[x/(eˣ − 1) − ln(1 − e⁻ˣ)] to the entropy, and hν/2 + kT ln(1 − e⁻ˣ) to the free energy. These are averaged over the mesh, and given per atom. The mean square frequency is 147.01 THz², which corresponds to a Debye temperature of (h/k)·√(5⟨ν²⟩/3) = 751 K.

| T (K) | Free energy (meV) | Energy (meV) | Entropy (k) | Cv (k) | Cv (J/(g K)) |
| --- | --- | --- | --- | --- | --- |
| 0 | 65.94 | 65.94 | 0.0000 | 0.0000 | 0.0000 |
| 30 | 65.91 | 66.02 | 0.0440 | 0.1248 | 0.0224 |
| 40 | 65.85 | 66.18 | 0.0946 | 0.2344 | 0.0420 |
| 50 | 65.74 | 66.43 | 0.1596 | 0.3540 | 0.0635 |
| 75 | 65.19 | 67.52 | 0.3603 | 0.6540 | 0.1173 |
| 100 | 64.17 | 69.24 | 0.5876 | 0.9365 | 0.1679 |
| 125 | 62.65 | 71.54 | 0.8251 | 1.1977 | 0.2147 |
| 150 | 60.62 | 74.38 | 1.0647 | 1.4337 | 0.2571 |
| 200 | 55.01 | 81.43 | 1.5330 | 1.8214 | 0.3266 |
| 250 | 47.45 | 89.92 | 1.9715 | 2.1046 | 0.3773 |
| 300 | 38.07 | 99.45 | 2.3742 | 2.3073 | 0.4137 |
| 350 | 27.04 | 109.72 | 2.7414 | 2.4533 | 0.4399 |
| 400 | 14.50 | 120.54 | 3.0764 | 2.5602 | 0.4590 |
| 450 | 0.57 | 131.75 | 3.3827 | 2.6399 | 0.4733 |
| 500 | −14.62 | 143.26 | 3.6642 | 2.7005 | 0.4842 |
| 600 | −48.40 | 166.92 | 4.1645 | 2.7845 | 0.4992 |
| 700 | −86.20 | 191.16 | 4.5981 | 2.8381 | 0.5089 |
| 800 | −127.50 | 215.78 | 4.9796 | 2.8742 | 0.5153 |
| 900 | −171.90 | 240.67 | 5.3196 | 2.8996 | 0.5199 |
| 1000 | −219.09 | 265.74 | 5.6261 | 2.9180 | 0.5232 |

#### Stiffness

The cell was strained by ±0.6% in each of the six Voigt directions, with shears as engineering strains, and its atoms were relaxed each time. x, y and z are the Cartesian axes in which the conventional cell's unit vectors are a = (1.000, −0.001, 0.000), b = (−0.205, 0.979, 0.004), c = (−0.120, −0.172, 0.978). Stresses are in GPa, and positive in tension.

| Strain | xx | yy | zz | yz | xz | xy | Energy (meV/atom) | Largest shift (Å) |
| --- | --- | --- | --- | --- | --- | --- | --- | --- |
| +xx | 1.611 | 0.220 | 0.335 | −0.052 | 0.002 | 0.001 | 0.403 | 0.013 |
| −xx | −1.669 | −0.228 | −0.347 | 0.054 | −0.002 | −0.002 | 0.410 | 0.013 |
| +yy | 0.217 | 0.738 | 0.325 | −0.131 | 0.005 | 0.006 | 0.184 | 0.021 |
| −yy | −0.230 | −0.780 | −0.343 | 0.136 | −0.005 | −0.005 | 0.191 | 0.021 |
| +zz | 0.331 | 0.324 | 1.121 | −0.100 | 0.001 | −0.012 | 0.279 | 0.022 |
| −zz | −0.352 | −0.343 | −1.177 | 0.093 | −0.001 | 0.013 | 0.289 | 0.022 |
| +yz | −0.055 | −0.136 | −0.101 | 0.244 | −0.004 | −0.007 | 0.060 | 0.022 |
| −yz | 0.051 | 0.131 | 0.092 | −0.249 | 0.003 | 0.007 | 0.064 | 0.022 |
| +xz | 0.003 | 0.004 | 0.001 | −0.003 | 0.350 | −0.027 | 0.089 | 0.015 |
| −xz | −0.001 | −0.006 | −0.003 | 0.003 | −0.350 | 0.027 | 0.089 | 0.015 |
| +xy | 0.002 | 0.003 | −0.014 | −0.007 | −0.027 | 0.285 | 0.073 | 0.014 |
| −xy | −0.001 | −0.008 | 0.011 | 0.008 | 0.027 | −0.286 | 0.073 | 0.014 |

Each column of the stiffness is the difference between two such stresses over 0.012. So C₁₁ = (1.611 − (−1.669))/0.012 = 273.3 GPa. Making the matrix symmetric and giving it the relaxed structure's symmetry changes no entry by more than 0.1 GPa.

| C (GPa) | xx | yy | zz | yz | xz | xy |
| --- | --- | --- | --- | --- | --- | --- |
| xx | 273.3 | 37.3 | 56.8 | −8.8 | 0.3 | 0.3 |
| yy | 37.3 | 126.5 | 55.6 | −22.2 | 0.8 | 0.9 |
| zz | 56.8 | 55.6 | 191.5 | −16.1 | 0.3 | −2.1 |
| yz | −8.8 | −22.2 | −16.1 | 41.1 | −0.6 | −1.2 |
| xz | 0.3 | 0.8 | 0.3 | −0.6 | 58.4 | −4.5 |
| xy | 0.3 | 0.9 | −2.1 | −1.2 | −4.5 | 47.6 |

Its least eigenvalue is 35.5 GPa, so it resists every strain. Its inverse is the compliance S, and one over the sum of S's upper left nine entries is the static bulk modulus under even pressure, 82.4 GPa.

#### Grüneisen parameters

The force constants were calculated again in each of the twelve strained cells. A mode with eigenvector e and angular frequency ω then has γᵢ = −⟨e|∂D/∂εᵢ|e⟩/(2ω²) = −∂ln ω/∂εᵢ, where D is the dynamical matrix, and its volume parameter is the mean of γ along x, y and z. The optical modes at Γ are these. Modes within 0.005 THz share their mean. No separate long-range electric term is added to the phonons, so the splitting of longitudinal from transverse optical modes is missing at Γ and rough near it.

| Mode | THz | Mostly | γ xx | γ yy | γ zz | γ volume |
| --- | --- | --- | --- | --- | --- | --- |
| 4 | 1.68 | Sn 94% | 0.02 | −0.16 | 0.23 | 0.03 |
| 5 | 1.90 | Sn 62% | −0.15 | 0.83 | 3.44 | 1.37 |
| 6 | 2.08 | Sn 90% | 0.24 | −0.15 | 0.11 | 0.07 |
| 7 | 2.35 | Sn 78% | −0.05 | 0.03 | 1.53 | 0.50 |
| 8 | 2.57 | Sn 45% | −0.28 | 0.01 | 0.55 | 0.09 |
| 9 | 2.66 | Sn 97% | −1.03 | −0.09 | 2.03 | 0.30 |
| 10 | 2.90 | Sn 80% | −0.46 | 0.20 | −0.06 | −0.10 |
| 11 | 2.93 | Sn 72% | −0.21 | −0.09 | −0.29 | −0.19 |
| 12 | 3.05 | Sn 81% | 0.02 | 0.63 | 0.75 | 0.47 |
| 13 | 3.20 | Sn 89% | −1.07 | 0.08 | −0.11 | −0.37 |
| 14 | 3.35 | Sn 69% | 0.66 | 0.91 | 2.28 | 1.28 |
| 15 | 3.43 | Sn 83% | −0.08 | 0.61 | −0.43 | 0.03 |
| 16 | 3.62 | Sn 63% | −0.01 | 0.80 | 0.62 | 0.47 |
| 17 | 3.71 | Sn 75% | −0.14 | 0.11 | −0.06 | −0.03 |
| 18 | 3.75 | Sn 48% | 0.18 | 1.29 | 2.49 | 1.32 |
| 19 | 3.89 | Sn 60% | 0.27 | 0.33 | 1.48 | 0.69 |
| 20 | 3.94 | Sn 72% | 0.53 | 0.13 | 0.20 | 0.29 |
| 21 | 4.00 | Sn 57% | 0.58 | 0.19 | 0.15 | 0.31 |
| 22 | 4.14 | Sn 42% | 0.57 | 0.78 | 0.54 | 0.63 |
| 23 | 4.25 | Sn 71% | 0.19 | 0.34 | 0.06 | 0.20 |
| 24 | 4.33 | Sn 54% | 0.84 | −0.01 | 0.78 | 0.53 |
| 25 | 4.51 | Sn 56% | 0.81 | 0.78 | 0.46 | 0.68 |
| 26 | 4.77 | Sn 55% | 1.31 | 0.38 | 0.49 | 0.73 |
| 27 | 4.93 | Sn 67% | 1.95 | 0.13 | 0.38 | 0.82 |
| 28 | 5.00 | Sn 58% | 1.29 | 0.58 | 0.37 | 0.75 |
| 29 | 5.12 | Sn 79% | 0.68 | 0.37 | 0.80 | 0.62 |
| 30 | 5.14 | Sn 78% | 1.72 | 0.55 | 0.33 | 0.87 |
| 31 | 5.21 | Sn 63% | 1.26 | 0.31 | 0.43 | 0.67 |
| 32 | 5.32 | V 47% | 0.32 | 0.26 | 0.00 | 0.19 |
| 33 | 5.51 | Sn 40% | 1.02 | 0.75 | 0.33 | 0.70 |
| 34 | 5.59 | O 44% | 0.61 | 0.80 | 0.64 | 0.69 |
| 35 | 5.68 | Cl 34% | 1.56 | 0.84 | 1.22 | 1.21 |
| 36 | 5.87 | Cl 34% | −0.18 | 1.00 | −0.15 | 0.22 |
| 37 | 6.15 | V 41% | 0.25 | 0.37 | 0.69 | 0.44 |
| 38 | 6.23 | V 39% | 0.31 | 0.05 | 0.12 | 0.16 |
| 39 | 6.33 | V 46% | 0.35 | 0.19 | 0.30 | 0.28 |
| 40 | 6.46 | Sn 36% | 0.33 | 0.51 | 0.22 | 0.35 |
| 41 | 6.56 | V 41% | 0.36 | 1.03 | 0.77 | 0.72 |
| 42 | 6.76 | O 34% | 0.55 | 0.37 | 0.45 | 0.46 |
| 43 | 6.92 | O 57% | 1.53 | 0.52 | 0.81 | 0.95 |
| 44 | 7.04 | O 51% | 0.35 | 0.09 | 0.17 | 0.20 |
| 45 | 7.32 | O 51% | 0.51 | 0.28 | 0.62 | 0.47 |
| 46 | 7.43 | O 42% | 0.91 | 0.50 | 0.76 | 0.72 |
| 47 | 7.60 | V 45% | 0.71 | 0.41 | 0.68 | 0.60 |
| 48 | 7.72 | O 48% | 0.93 | 0.40 | 0.62 | 0.65 |
| 49 | 7.96 | O 57% | 0.86 | 0.35 | 0.40 | 0.54 |
| 50 | 8.08 | O 70% | 0.68 | 0.17 | 0.16 | 0.34 |
| 51 | 8.31 | O 69% | 0.62 | 0.52 | 0.29 | 0.47 |
| 52 | 8.39 | O 75% | 0.74 | 0.61 | 0.28 | 0.54 |
| 53 | 8.52 | O 57% | 0.85 | 0.51 | 0.12 | 0.49 |
| 54 | 8.55 | O 54% | 0.70 | 0.43 | 0.11 | 0.41 |
| 55 | 8.77 | Cl 53% | 0.49 | 1.02 | −0.14 | 0.46 |
| 56 | 8.89 | O 59% | 0.64 | 0.62 | 0.36 | 0.54 |
| 57 | 8.96 | O 56% | 0.89 | 0.42 | 0.41 | 0.57 |
| 58 | 9.13 | O 67% | 0.86 | 0.77 | 0.80 | 0.81 |
| 59 | 9.27 | O 40% | 0.89 | 0.75 | 1.27 | 0.97 |
| 60 | 9.44 | O 55% | 1.51 | 0.68 | 0.90 | 1.03 |
| 61 | 9.90 | O 60% | 1.88 | 0.59 | 0.89 | 1.12 |
| 62 | 10.12 | O 59% | 1.04 | 0.47 | 1.29 | 0.93 |
| 63 | 10.20 | O 51% | 1.26 | 0.55 | 0.97 | 0.92 |
| 64 | 10.34 | V 42% | 1.12 | 0.74 | 0.76 | 0.87 |
| 65 | 10.57 | V 40% | 1.60 | 0.30 | 0.96 | 0.96 |
| 66 | 10.71 | O 49% | 1.70 | 0.45 | 0.95 | 1.03 |
| 67 | 10.83 | O 60% | 1.03 | 0.37 | 0.87 | 0.76 |
| 68 | 10.89 | O 53% | 0.94 | 0.33 | 0.87 | 0.71 |
| 69 | 11.22 | O 59% | 1.06 | 0.93 | 0.63 | 0.88 |
| 70 | 11.43 | O 64% | 1.32 | 0.41 | 0.86 | 0.86 |
| 71 | 11.49 | O 77% | 0.51 | 0.54 | 0.84 | 0.63 |
| 72 | 11.77 | O 80% | 1.56 | 0.74 | 0.14 | 0.81 |
| 73 | 11.95 | O 75% | 1.75 | 0.57 | 1.09 | 1.13 |
| 74 | 12.06 | O 79% | 1.24 | 0.97 | 1.50 | 1.24 |
| 75 | 12.46 | O 77% | 1.37 | 0.55 | 0.73 | 0.89 |
| 76 | 12.56 | O 77% | 1.31 | 0.69 | 0.79 | 0.93 |
| 77 | 12.73 | O 83% | 1.31 | 0.68 | 1.13 | 1.04 |
| 78 | 12.79 | O 88% | 0.91 | 0.85 | 0.93 | 0.90 |
| 79 | 12.91 | O 81% | 1.28 | 0.79 | 0.92 | 1.00 |
| 80 | 13.09 | O 86% | 0.88 | 0.82 | 0.94 | 0.88 |
| 81 | 13.26 | O 89% | 1.17 | 0.77 | 0.59 | 0.85 |
| 82 | 13.53 | O 98% | 1.70 | 0.65 | 0.90 | 1.08 |
| 83 | 13.58 | O 91% | 1.20 | 0.58 | 0.20 | 0.66 |
| 84 | 13.69 | O 86% | 1.22 | 0.41 | 0.76 | 0.80 |
| 85 | 13.77 | O 84% | 1.26 | 0.51 | 0.61 | 0.79 |
| 86 | 13.85 | O 81% | 1.24 | 0.69 | 0.70 | 0.88 |
| 87 | 13.99 | O 87% | 1.24 | 0.71 | 0.67 | 0.87 |
| 88 | 14.10 | O 89% | 1.17 | 0.48 | 0.53 | 0.73 |
| 89 | 14.12 | O 94% | 1.54 | 0.46 | 0.69 | 0.90 |
| 90 | 14.34 | O 81% | 0.98 | 0.67 | 0.69 | 0.78 |
| 91 | 14.37 | O 88% | 1.21 | 0.29 | 0.71 | 0.74 |
| 92 | 14.44 | O 90% | 1.25 | 0.32 | 0.75 | 0.77 |
| 93 | 14.80 | O 90% | 1.24 | 0.64 | 0.83 | 0.90 |
| 94 | 14.93 | O 82% | 1.19 | 0.33 | 0.52 | 0.68 |
| 95 | 15.04 | O 87% | 1.32 | 0.49 | 0.80 | 0.87 |
| 96 | 15.20 | O 91% | 1.00 | 0.33 | 0.51 | 0.62 |
| 97 | 15.25 | O 90% | 0.99 | 0.38 | 0.68 | 0.68 |
| 98 | 15.39 | O 89% | 1.42 | 0.52 | 0.77 | 0.90 |
| 99 | 15.56 | O 89% | 0.88 | 0.53 | 0.82 | 0.75 |
| 100 | 15.77 | O 91% | 1.39 | 0.37 | 0.66 | 0.81 |
| 101 | 15.88 | O 92% | 1.48 | 0.51 | 0.68 | 0.89 |
| 102 | 16.10 | O 96% | 0.99 | 0.71 | 0.86 | 0.85 |
| 103 | 16.28 | O 93% | 0.99 | 0.42 | 0.55 | 0.65 |
| 104 | 16.40 | O 93% | 0.89 | 0.88 | 0.85 | 0.87 |
| 105 | 16.60 | O 92% | 1.28 | 0.33 | 0.88 | 0.83 |
| 106 | 16.83 | O 89% | 1.14 | 0.37 | 0.79 | 0.77 |
| 107 | 16.88 | O 96% | 0.99 | 0.57 | 0.67 | 0.74 |
| 108 | 16.96 | O 97% | 1.10 | 0.60 | 0.84 | 0.85 |
| 109 | 17.14 | O 92% | 1.59 | 0.65 | 0.77 | 1.00 |
| 110 | 17.32 | O 96% | 0.66 | 0.16 | 0.34 | 0.39 |
| 111 | 17.50 | O 94% | 0.46 | 0.44 | 0.83 | 0.58 |
| 112 | 17.65 | O 96% | 1.08 | 0.32 | 0.26 | 0.55 |
| 113 | 18.46 | O 95% | 0.33 | 0.63 | 0.88 | 0.61 |
| 114 | 18.57 | O 97% | 0.95 | 0.48 | 0.81 | 0.75 |
| 115 | 18.64 | O 93% | 0.15 | 0.46 | 0.91 | 0.51 |
| 116 | 19.17 | O 96% | 0.60 | 0.24 | 1.40 | 0.75 |
| 117 | 19.27 | O 96% | 0.24 | 0.45 | 0.84 | 0.51 |
| 118 | 19.41 | O 90% | −0.01 | 0.49 | 0.86 | 0.45 |
| 119 | 20.00 | O 97% | 0.74 | 0.97 | 1.19 | 0.97 |
| 120 | 20.42 | O 92% | 0.43 | 0.41 | 1.00 | 0.61 |
| 121 | 20.55 | O 97% | 0.65 | 0.77 | 1.15 | 0.86 |
| 122 | 20.76 | O 97% | 0.66 | 0.55 | 1.07 | 0.76 |
| 123 | 21.31 | O 95% | 0.61 | 0.60 | 1.15 | 0.78 |
| 124 | 21.81 | O 94% | 0.61 | 0.59 | 0.96 | 0.72 |
| 125 | 22.58 | O 96% | 0.77 | 0.57 | 1.11 | 0.81 |
| 126 | 29.68 | O 76% | 0.04 | −0.27 | −0.22 | −0.15 |

Over the whole mesh, with the branches numbered by frequency at each wave vector:

| Branch | Range (THz) | Mean γ | Its standard deviation | Heat capacity at 300 K (k) | Mostly |
| --- | --- | --- | --- | --- | --- |
| 1 | 0.37 to 2.03 | 1.04 | 0.63 | 0.995 | Sn 69% |
| 2 | 0.48 to 2.16 | 0.88 | 0.47 | 0.994 | Sn 76% |
| 3 | 0.73 to 2.41 | 0.93 | 0.49 | 0.992 | Sn 78% |
| 4 | 1.57 to 2.50 | 0.79 | 0.41 | 0.990 | Sn 82% |
| 5 | 1.71 to 2.64 | 0.88 | 0.43 | 0.989 | Sn 83% |
| 6 | 2.11 to 2.74 | 0.52 | 0.29 | 0.987 | Sn 83% |
| 7 | 2.27 to 2.84 | 0.52 | 0.24 | 0.986 | Sn 85% |
| 8 | 2.42 to 2.95 | 0.39 | 0.28 | 0.984 | Sn 81% |
| 9 | 2.65 to 3.17 | 0.51 | 0.32 | 0.982 | Sn 78% |
| 10 | 2.77 to 3.28 | 0.36 | 0.46 | 0.981 | Sn 83% |
| 11 | 2.95 to 3.40 | 0.32 | 0.31 | 0.979 | Sn 77% |
| 12 | 2.99 to 3.47 | 0.27 | 0.33 | 0.978 | Sn 78% |
| 13 | 3.07 to 3.56 | 0.45 | 0.34 | 0.976 | Sn 72% |
| 14 | 3.18 to 3.64 | 0.53 | 0.40 | 0.975 | Sn 72% |
| 15 | 3.30 to 3.77 | 0.62 | 0.38 | 0.973 | Sn 68% |
| 16 | 3.47 to 3.89 | 0.60 | 0.27 | 0.972 | Sn 62% |
| 17 | 3.60 to 4.00 | 0.77 | 0.33 | 0.970 | Sn 56% |
| 18 | 3.73 to 4.06 | 0.68 | 0.26 | 0.968 | Sn 57% |
| 19 | 3.84 to 4.15 | 0.51 | 0.22 | 0.967 | Sn 59% |
| 20 | 3.93 to 4.20 | 0.45 | 0.22 | 0.965 | Sn 56% |
| 21 | 3.99 to 4.27 | 0.40 | 0.20 | 0.964 | Sn 64% |
| 22 | 4.05 to 4.36 | 0.51 | 0.15 | 0.963 | Sn 58% |
| 23 | 4.23 to 4.47 | 0.51 | 0.20 | 0.961 | Sn 61% |
| 24 | 4.31 to 4.57 | 0.51 | 0.16 | 0.959 | Sn 57% |
| 25 | 4.42 to 4.68 | 0.57 | 0.16 | 0.957 | Sn 53% |
| 26 | 4.64 to 4.80 | 0.62 | 0.14 | 0.954 | Sn 53% |
| 27 | 4.74 to 5.06 | 0.68 | 0.14 | 0.951 | Sn 57% |
| 28 | 4.79 to 5.18 | 0.71 | 0.19 | 0.949 | Sn 59% |
| 29 | 4.91 to 5.23 | 0.64 | 0.18 | 0.947 | Sn 62% |
| 30 | 5.05 to 5.33 | 0.62 | 0.14 | 0.945 | Sn 58% |
| 31 | 5.14 to 5.45 | 0.59 | 0.16 | 0.943 | Sn 55% |
| 32 | 5.31 to 5.61 | 0.51 | 0.16 | 0.939 | Sn 39% |
| 33 | 5.42 to 6.02 | 0.52 | 0.15 | 0.935 | Sn 34% |
| 34 | 5.61 to 6.05 | 0.62 | 0.26 | 0.931 | V 33% |
| 35 | 5.69 to 6.22 | 0.57 | 0.17 | 0.928 | O 31% |
| 36 | 5.78 to 6.41 | 0.52 | 0.18 | 0.925 | V 30% |
| 37 | 6.00 to 6.47 | 0.46 | 0.18 | 0.922 | V 31% |
| 38 | 6.15 to 6.56 | 0.44 | 0.16 | 0.919 | V 34% |
| 39 | 6.27 to 6.68 | 0.46 | 0.14 | 0.916 | O 32% |
| 40 | 6.41 to 6.74 | 0.49 | 0.12 | 0.913 | O 31% |
| 41 | 6.49 to 6.89 | 0.55 | 0.14 | 0.910 | O 34% |
| 42 | 6.72 to 7.00 | 0.56 | 0.13 | 0.906 | O 39% |
| 43 | 6.85 to 7.06 | 0.52 | 0.18 | 0.903 | O 45% |
| 44 | 7.00 to 7.17 | 0.56 | 0.14 | 0.899 | O 49% |
| 45 | 7.08 to 7.31 | 0.60 | 0.12 | 0.896 | O 47% |
| 46 | 7.26 to 7.55 | 0.57 | 0.16 | 0.891 | O 46% |
| 47 | 7.43 to 7.75 | 0.48 | 0.13 | 0.886 | O 47% |
| 48 | 7.57 to 7.90 | 0.56 | 0.12 | 0.881 | O 44% |
| 49 | 7.75 to 8.02 | 0.53 | 0.06 | 0.877 | O 47% |
| 50 | 7.90 to 8.17 | 0.53 | 0.10 | 0.873 | O 56% |
| 51 | 8.06 to 8.33 | 0.52 | 0.06 | 0.868 | O 60% |
| 52 | 8.14 to 8.44 | 0.47 | 0.06 | 0.865 | O 59% |
| 53 | 8.27 to 8.51 | 0.48 | 0.07 | 0.862 | O 56% |
| 54 | 8.38 to 8.63 | 0.50 | 0.08 | 0.859 | O 48% |
| 55 | 8.58 to 8.80 | 0.50 | 0.10 | 0.853 | O 36% |
| 56 | 8.69 to 9.04 | 0.63 | 0.09 | 0.848 | O 43% |
| 57 | 8.82 to 9.18 | 0.71 | 0.10 | 0.843 | O 48% |
| 58 | 9.04 to 9.39 | 0.80 | 0.10 | 0.837 | O 52% |
| 59 | 9.17 to 9.49 | 0.81 | 0.11 | 0.833 | O 54% |
| 60 | 9.30 to 9.73 | 0.81 | 0.12 | 0.828 | O 55% |
| 61 | 9.39 to 9.93 | 0.99 | 0.13 | 0.822 | O 52% |
| 62 | 9.49 to 10.14 | 0.92 | 0.08 | 0.817 | O 45% |
| 63 | 9.68 to 10.26 | 0.96 | 0.06 | 0.813 | O 49% |
| 64 | 9.75 to 10.39 | 0.81 | 0.08 | 0.808 | O 48% |
| 65 | 9.98 to 10.61 | 0.88 | 0.05 | 0.802 | O 44% |
| 66 | 10.22 to 10.72 | 0.87 | 0.07 | 0.797 | O 53% |
| 67 | 10.41 to 10.86 | 0.81 | 0.08 | 0.790 | O 63% |
| 68 | 10.67 to 10.94 | 0.91 | 0.09 | 0.784 | O 60% |
| 69 | 10.88 to 11.24 | 0.81 | 0.07 | 0.773 | O 71% |
| 70 | 11.20 to 11.42 | 0.82 | 0.06 | 0.766 | O 72% |
| 71 | 11.41 to 11.63 | 0.78 | 0.11 | 0.761 | O 78% |
| 72 | 11.54 to 11.80 | 0.83 | 0.04 | 0.753 | O 77% |
| 73 | 11.75 to 12.05 | 1.06 | 0.07 | 0.745 | O 78% |
| 74 | 11.87 to 12.16 | 1.01 | 0.16 | 0.741 | O 81% |
| 75 | 12.23 to 12.50 | 0.96 | 0.11 | 0.729 | O 83% |
| 76 | 12.43 to 12.61 | 0.97 | 0.07 | 0.724 | O 80% |
| 77 | 12.55 to 12.81 | 0.93 | 0.04 | 0.718 | O 80% |
| 78 | 12.72 to 12.91 | 0.93 | 0.06 | 0.712 | O 84% |
| 79 | 12.87 to 13.07 | 1.08 | 0.07 | 0.707 | O 92% |
| 80 | 13.06 to 13.31 | 0.90 | 0.02 | 0.699 | O 85% |
| 81 | 13.18 to 13.43 | 0.92 | 0.06 | 0.695 | O 87% |
| 82 | 13.37 to 13.58 | 0.89 | 0.11 | 0.688 | O 88% |
| 83 | 13.50 to 13.65 | 0.77 | 0.06 | 0.684 | O 89% |
| 84 | 13.66 to 13.80 | 0.87 | 0.08 | 0.679 | O 85% |
| 85 | 13.75 to 13.97 | 0.88 | 0.06 | 0.674 | O 86% |
| 86 | 13.84 to 14.09 | 0.84 | 0.04 | 0.670 | O 85% |
| 87 | 13.89 to 14.25 | 0.84 | 0.04 | 0.665 | O 88% |
| 88 | 13.99 to 14.40 | 0.83 | 0.05 | 0.661 | O 90% |
| 89 | 14.12 to 14.52 | 0.81 | 0.07 | 0.657 | O 91% |
| 90 | 14.26 to 14.62 | 0.78 | 0.04 | 0.654 | O 89% |
| 91 | 14.33 to 14.75 | 0.82 | 0.05 | 0.649 | O 92% |
| 92 | 14.38 to 14.88 | 0.79 | 0.06 | 0.644 | O 91% |
| 93 | 14.78 to 14.97 | 0.82 | 0.06 | 0.637 | O 91% |
| 94 | 14.87 to 15.15 | 0.78 | 0.14 | 0.632 | O 92% |
| 95 | 15.01 to 15.30 | 0.76 | 0.09 | 0.627 | O 91% |
| 96 | 15.11 to 15.36 | 0.72 | 0.08 | 0.623 | O 90% |
| 97 | 15.21 to 15.56 | 0.73 | 0.09 | 0.619 | O 90% |
| 98 | 15.32 to 15.71 | 0.78 | 0.10 | 0.614 | O 89% |
| 99 | 15.59 to 15.82 | 0.77 | 0.05 | 0.606 | O 92% |
| 100 | 15.72 to 16.04 | 0.80 | 0.09 | 0.599 | O 91% |
| 101 | 15.91 to 16.14 | 0.84 | 0.07 | 0.593 | O 93% |
| 102 | 16.10 to 16.26 | 0.85 | 0.06 | 0.589 | O 93% |
| 103 | 16.18 to 16.47 | 0.81 | 0.06 | 0.583 | O 92% |
| 104 | 16.36 to 16.64 | 0.79 | 0.07 | 0.576 | O 93% |
| 105 | 16.54 to 16.75 | 0.79 | 0.07 | 0.571 | O 92% |
| 106 | 16.63 to 16.84 | 0.80 | 0.08 | 0.567 | O 93% |
| 107 | 16.83 to 17.03 | 0.76 | 0.09 | 0.562 | O 93% |
| 108 | 16.93 to 17.15 | 0.75 | 0.07 | 0.557 | O 94% |
| 109 | 17.13 to 17.37 | 0.71 | 0.11 | 0.550 | O 92% |
| 110 | 17.30 to 17.48 | 0.49 | 0.07 | 0.544 | O 92% |
| 111 | 17.47 to 17.76 | 0.58 | 0.05 | 0.538 | O 93% |
| 112 | 17.57 to 18.10 | 0.55 | 0.04 | 0.531 | O 93% |
| 113 | 18.19 to 18.43 | 0.59 | 0.05 | 0.512 | O 93% |
| 114 | 18.49 to 18.73 | 0.58 | 0.09 | 0.501 | O 95% |
| 115 | 18.66 to 19.05 | 0.63 | 0.09 | 0.492 | O 94% |
| 116 | 19.08 to 19.27 | 0.76 | 0.05 | 0.481 | O 95% |
| 117 | 19.22 to 19.49 | 0.56 | 0.05 | 0.476 | O 93% |
| 118 | 19.43 to 19.73 | 0.61 | 0.09 | 0.468 | O 93% |
| 119 | 19.87 to 20.08 | 0.81 | 0.09 | 0.454 | O 95% |
| 120 | 20.25 to 20.60 | 0.60 | 0.05 | 0.441 | O 91% |
| 121 | 20.55 to 21.03 | 0.82 | 0.03 | 0.430 | O 96% |
| 122 | 20.77 to 21.29 | 0.78 | 0.01 | 0.421 | O 97% |
| 123 | 21.29 to 21.61 | 0.77 | 0.04 | 0.407 | O 95% |
| 124 | 21.51 to 22.01 | 0.79 | 0.04 | 0.398 | O 94% |
| 125 | 21.95 to 22.57 | 0.80 | 0.01 | 0.381 | O 96% |
| 126 | 29.65 to 29.87 | −0.15 | 0.01 | 0.198 | O 76% |

#### Expansion to first order

Warming at a fixed cell builds up a thermal pressure, positive in compression, whose slope with temperature is Σ c·γᵢ/V over the modes, where c is a mode's heat capacity. Letting the cell yield turns that into α = S·Σ c·γ/V. At 300 K, Cv = 2.3073 k per atom and V = 13.194 Å³ per atom, so Cv/V = 2.4144 MPa/K.

| Direction | γ, weighted by heat capacity | Thermal pressure's slope (MPa/K) | α (10⁻⁶/K) |
| --- | --- | --- | --- |
| xx | 0.853 | 2.060 | 5.70 |
| yy | 0.525 | 1.268 | 6.57 |
| zz | 0.653 | 1.577 | 4.81 |
| yz | −0.079 | −0.192 | 2.02 |
| xz | −0.004 | −0.011 | −0.25 |
| xy | 0.015 | 0.036 | 0.83 |

The first three add up to a volume coefficient of 17.1×10⁻⁶/K, and the shears are engineering strains. The tensor's principal values are 4.3, 5.7, 7.1×10⁻⁶/K. Zero-point motion alone swells the static cell by 0.56% in volume. The heat capacity at constant pressure adds T·V·α·C·α, which is 0.0078 k per atom at 300 K.

| T (K) | γ = αBV/Cv | α along a (10⁻⁶/K) | along b | along c | α volume | Volume over the static one (%) | Cp (J/(K mol of atoms)) |
| --- | --- | --- | --- | --- | --- | --- | --- |
| 30 | 0.796 | 0.05 | 0.74 | 0.28 | 1.26 | 0.559 | 1.038 |
| 40 | 0.691 | 0.19 | 1.12 | 0.49 | 2.06 | 0.561 | 1.949 |
| 50 | 0.637 | 0.40 | 1.48 | 0.68 | 2.86 | 0.563 | 2.944 |
| 75 | 0.586 | 1.03 | 2.33 | 1.10 | 4.86 | 0.573 | 5.439 |
| 100 | 0.575 | 1.74 | 3.09 | 1.53 | 6.84 | 0.588 | 7.790 |
| 125 | 0.575 | 2.47 | 3.77 | 1.99 | 8.75 | 0.607 | 9.964 |
| 150 | 0.578 | 3.16 | 4.36 | 2.47 | 10.51 | 0.631 | 11.932 |
| 200 | 0.581 | 4.30 | 5.29 | 3.35 | 13.44 | 0.692 | 15.170 |
| 250 | 0.583 | 5.13 | 5.93 | 4.05 | 15.57 | 0.764 | 17.543 |
| 300 | 0.583 | 5.70 | 6.38 | 4.59 | 17.09 | 0.846 | 19.249 |
| 350 | 0.583 | 6.11 | 6.69 | 4.98 | 18.18 | 0.935 | 20.485 |
| 400 | 0.583 | 6.40 | 6.92 | 5.27 | 18.96 | 1.028 | 21.395 |
| 450 | 0.583 | 6.62 | 7.08 | 5.49 | 19.55 | 1.124 | 22.079 |
| 500 | 0.583 | 6.78 | 7.21 | 5.66 | 19.99 | 1.223 | 22.605 |
| 600 | 0.583 | 7.00 | 7.38 | 5.90 | 20.60 | 1.426 | 23.345 |
| 700 | 0.582 | 7.15 | 7.49 | 6.05 | 20.99 | 1.634 | 23.832 |
| 800 | 0.582 | 7.24 | 7.56 | 6.15 | 21.25 | 1.845 | 24.173 |
| 900 | 0.582 | 7.31 | 7.61 | 6.22 | 21.43 | 2.059 | 24.424 |
| 1000 | 0.582 | 7.35 | 7.65 | 6.27 | 21.56 | 2.274 | 24.618 |

Under 30 K the mesh is too coarse for the few modes that count.

#### The quasi-harmonic approximation over volume

At each of these volumes the cell's shape and the atoms were relaxed in the static potential, and the phonons were calculated again. Energies are in meV per atom, the static one being measured from the static minimum.

| Change (%) | Volume (Å³/atom) | Static energy | Static pressure (GPa) | Lowest mode (THz) | Mean (THz) | Phonons' free energy at 0 K | 300 K | 600 K | 900 K | In the fit |
| --- | --- | --- | --- | --- | --- | --- | --- | --- | --- | --- |
| −3.5 | 12.733 | 4.55 | 3.296 | 0.40 | 10.860 | 67.37 | 40.22 | −44.81 | −166.72 | yes |
| −2.0 | 12.930 | 1.43 | 1.779 | 0.39 | 10.757 | 66.73 | 39.27 | −46.39 | −169.00 | yes |
| −1.0 | 13.062 | 0.35 | 0.856 | 0.38 | 10.692 | 66.33 | 38.66 | −47.41 | −170.48 | yes |
| 0.0 | 13.194 | 0.00 | 0.000 | 0.37 | 10.629 | 65.94 | 38.07 | −48.40 | −171.90 | yes |
| 1.0 | 13.326 | 0.33 | −0.792 | 0.37 | 10.570 | 65.57 | 37.52 | −49.34 | −173.26 | yes |
| 2.0 | 13.458 | 1.29 | −1.527 | 0.36 | 10.513 | 65.22 | 36.99 | −50.23 | −174.54 | yes |
| 3.5 | 13.656 | 3.80 | −2.525 | 0.35 | 10.432 | 64.72 | 36.22 | −51.54 | −176.43 | yes |
| 5.0 | 13.854 | 7.48 | −3.406 | 0.34 | 10.358 | 64.26 | 35.52 | −52.71 | −178.13 | yes |
| 7.0 | 14.118 | 13.98 | −4.465 | 0.32 | 10.260 | 63.65 | 34.56 | −54.36 | −180.51 | yes |
| 9.5 | 14.448 | 24.28 | −5.535 | 0.31 | 10.154 | 62.99 | 33.53 | −56.12 | −183.07 | yes |

The static energy is fitted by a third-order Birch–Murnaghan curve, which gives the calculated pressures within 0.02 GPa, and the phonons' free energy by a parabola, which misses it at 300 K by at most 0.040 meV per atom. Their sum F is least at the equilibrium volume. There B = V·∂²F/∂V², α = (∂s/∂V)/B with s the entropy, and Cp = Cv + T·V·B·α².

| T (K) | Volume (Å³/atom) | B (GPa) | α volume (10⁻⁶/K) | The same to first order | Cp (J/(K mol of atoms)) |
| --- | --- | --- | --- | --- | --- |
| 0 | 13.2681 | 81.0 | 0.0 | 0.0 | 0.000 |
| 50 | 13.2686 | 81.0 | 2.7 | 2.9 | 2.956 |
| 75 | 13.2698 | 81.0 | 4.7 | 4.9 | 5.458 |
| 100 | 13.2720 | 80.9 | 6.7 | 6.8 | 7.818 |
| 125 | 13.2746 | 80.9 | 8.6 | 8.7 | 9.999 |
| 150 | 13.2776 | 80.8 | 10.3 | 10.5 | 11.970 |
| 200 | 13.2853 | 80.6 | 13.3 | 13.4 | 15.210 |
| 250 | 13.2951 | 80.4 | 15.4 | 15.6 | 17.579 |
| 300 | 13.3059 | 80.1 | 16.9 | 17.1 | 19.280 |
| 350 | 13.3174 | 79.9 | 18.0 | 18.2 | 20.508 |
| 400 | 13.3299 | 79.6 | 18.8 | 19.0 | 21.411 |
| 450 | 13.3423 | 79.4 | 19.4 | 19.5 | 22.089 |
| 500 | 13.3556 | 79.1 | 19.8 | 20.0 | 22.608 |
| 600 | 13.3826 | 78.6 | 20.4 | 20.6 | 23.335 |
| 700 | 13.4101 | 78.1 | 20.8 | 21.0 | 23.811 |
| 800 | 13.4384 | 77.6 | 21.1 | 21.2 | 24.140 |
| 900 | 13.4667 | 77.1 | 21.2 | 21.4 | 24.380 |
| 1000 | 13.4954 | 76.6 | 21.4 | 21.6 | 24.562 |

#### Error bars

The first-order calculation was repeated with a supercell of 1386 atoms, a mesh of 8×6×4 and strains of ±1.0%. Its lowest mode is 0.48 THz. At 300 K the two runs give the following.

| Run | α along a (10⁻⁶/K) | along b | along c | α volume | γ = αBV/Cv | Static B (GPa) | Cp (J/(K mol of atoms)) | Entropy (J/(K mol of atoms)) |
| --- | --- | --- | --- | --- | --- | --- | --- | --- |
| Main | 5.70 | 6.38 | 4.59 | 17.09 | 0.58 | 82.41 | 19.25 | 19.74 |
| Repeated | 5.71 | 6.33 | 4.54 | 16.90 | 0.58 | 82.51 | 19.25 | 19.74 |

The fit over volume was repeated without an outer volume.

| Fit | B (GPa) | α volume (10⁻⁶/K) |
| --- | --- | --- |
| All volumes | 80.15 | 16.92 |
| Without the smallest | 80.03 | 16.87 |
| Without the largest | 80.26 | 16.90 |

| Value | Source | Arithmetic | Change |
| --- | --- | --- | --- |
| Volume expansion, first order (10⁻⁶/K) | supercell, mesh and strain | 16.90 − 17.09 | −0.19 |
| Volume expansion, first order (10⁻⁶/K) | the two theories | 16.92 − 17.09 | −0.17 |
| Volume expansion, quasi-harmonic over volume (10⁻⁶/K) | the two theories | 17.09 − 16.92 | 0.17 |
| Volume expansion, quasi-harmonic over volume (10⁻⁶/K) | the fit's range | 16.87 − 16.92 | −0.05 |
| Grüneisen parameter, αBV/Cv | supercell, mesh and strain | 0.58 − 0.58 | 0.00 |
| Grüneisen parameter, αBV/Cv | the two theories | −0.17 × 0.0341, which is BV/Cv in 10⁶ K | −0.01 |
| Cp (J/(K mol of atoms)) | supercell, mesh and strain | 19.25 − 19.25 | 0.00 |
| Cp (J/(K mol of atoms)) | the expansion's bar | 2 × 0.25/17.09 × 0.07, which is Cp − Cv | 0.00 |
| Vibrational entropy (J/(K mol of atoms)) | supercell, mesh and strain | 19.74 − 19.74 | 0.00 |
| Static bulk modulus (GPa) | supercell, mesh and strain | 82.51 − 82.41 | 0.10 |
| Bulk modulus, quasi-harmonic over volume (GPa) | the fit's range | 80.03 − 80.15 | −0.12 |

A value's bar is the root of the sum of the squares of its changes, and at least one in the last place that is printed.

### The polymorph's values

| At 300 K | Value | Error bar | The bar covers | Spread among orderings |
| --- | --- | --- | --- | --- |
| Volume expansion, first order (10⁻⁶/K) | 17.6 | ±0.2 | supercell, mesh and strain; the two theories | 0.2 |
| Volume expansion, quasi-harmonic over volume (10⁻⁶/K) | 17.6 | ±0.1 | the two theories; the fit's range | 0.2 |
| Grüneisen parameter, αBV/Cv | 0.61 | ±0.01 | supercell, mesh and strain; the two theories | 0.01 |
| Cp (J/(K mol of atoms)) | 19.25 | ±0.01 | supercell, mesh and strain; the expansion's bar | 0.00 |
| Vibrational entropy (J/(K mol of atoms)) | 19.75 | ±0.01 | supercell, mesh and strain | 0.00 |
| Static bulk modulus (GPa) | 83.7 | ±0.1 | supercell, mesh and strain | 0.4 |
| Bulk modulus, quasi-harmonic over volume (GPa) | 81.7 | ±0.5 | the fit's range | 0.5 |
| Cp (J/(g K)) | 0.415 | ±0.001 | supercell, mesh and strain; the expansion's bar | 0.000 |
| Debye temperature of the hot limit, from the mean square frequency (K) | 752 | not calculated | nothing | 0 |

The linear expansion of ordering F2-1 at 300 K, to first order and in 10⁻⁶/K, is:

| Run | Along a | Along b | Along c | Least principal value | Middle | Greatest |
| --- | --- | --- | --- | --- | --- | --- |
| Main | 5.9 | 5.0 | 5.2 | 3.6 | 5.1 | 8.9 |
| Repeated with other settings | 6.0 | 5.2 | 5.2 | 3.6 | 5.3 | 9.0 |

Each error bar is the weighted mean of the orderings' own. No bar covers anharmonicity beyond the quasi-harmonic level or the functional's error. The potential has no spins, so magnetic order, its heat capacity and its coupling to the lattice are left out. No separate long-range electric term is added to the phonons, so the splitting of longitudinal from transverse optical modes is missing at Γ and rough near it. Values above room temperature assume that the phase survives. The electrons' heat capacity is left out.

## Thermal conductivity of the lattice of polymorph F2

The phonons here are calculated in the learned interatomic potential that was used for the structure search.

Phonons carry heat in two ways. Each mode travels as a particle until it is scattered, which gives κ = Σ c·v·v·τ/V from its heat capacity c, group velocity v and lifetime τ. Where branches lie closer together than their widths, heat also passes between them like a wave. That second part, the coherence, comes from the terms of the Green–Kubo formula that join two different branches at one wave vector, each weighted by a Lorentzian of their difference in frequency with the sum of their widths. It is negligible in simple crystals, but its share grows with temperature, and it can dominate in large or soft cells. Both need the modes' widths, and so the cubic part of the energy.

Polymorph F2 is an ensemble of orderings. The values are for ordering F2-1 (P1, 42 atoms) and ordering F2-5 (P1, 42 atoms), which stand for 88% and 10% of its weight at 300 K, each for itself and for any uncalculated orderings that are assigned to it. Its values are their averages with those weights, scaled to add up to one, at every temperature, and a spread is their weighted standard deviation. Each is a periodic ordering, so disorder within a crystal isn't included.

### Ordering F2-1

The structure (42 atoms in the primitive cell) is at rest in the potential, and its harmonic constants come from a supercell of 3066 atoms.

#### How anharmonic it is

Six supercells were drawn at each temperature from the harmonic phonons' own distribution of displacements, with zero-point motion and without modes under 0.3 THz. The measure is the rms of the force that the harmonic constants miss, over the rms of the whole force. The test's supercell is smaller than the phonons', and has harmonic constants of its own. Perturbation theory is taken here to be rough where that passes 0.4.

| T (K) | All atoms | O | Cl | V | Sn |
| --- | --- | --- | --- | --- | --- |
| 100 | 0.183 | 0.172 | 0.191 | 0.182 | 0.208 |
| 300 | 0.228 | 0.212 | 0.247 | 0.239 | 0.250 |
| 600 | 0.312 | 0.295 | 0.349 | 0.315 | 0.337 |

#### Third-order force constants

Each atom of the primitive cell was moved by ±0.03 Å along each axis, together with each atom within 5.18 Å of it, in a supercell of 168 atoms. That took 66,672 supercells. From the force F on a third atom, Φ = −[F(+,+) − F(+,−) − F(−,+) + F(−,−)]/(4h²), where h is the step. The constants were kept for the 39,840 ordered sets of three atoms, the first in the primitive cell, that all lie within that range of one another. They should not depend on the order of the three, and averaging over the orders changed them by 0.54%. They should also sum to zero over any one atom, since moving the whole crystal costs nothing. The cut-off breaks that rule slightly, and restoring it changed them by 1.99%.

#### Widths

A mode decays into two others, or merges with one, at a rate given by the golden rule, and its width is that rate over 2π. The sum runs over a mesh of 126 wave vectors, of which 64 are distinct, with tetrahedra for the conservation of energy. Natural isotopes add a width that doesn't depend on temperature. Widths here are full widths in THz, and a lifetime is τ = 1/(2π × width). These are the optical modes at Γ. The rule fails for a mode that is wider than its frequency, and overstates the isotopes' width in a flat branch. No separate long-range electric term is added to the phonons, so the splitting of longitudinal from transverse optical modes is missing at Γ and rough near it.

| Mode | THz | Width at 100 K | 300 K | 600 K | From isotopes | Lifetime at 300 K (ps) |
| --- | --- | --- | --- | --- | --- | --- |
| 4 | 1.62 | 0.0013 | 0.0066 | 0.0145 | 0.0002 | 23.3 |
| 5 | 1.90 | 0.0043 | 0.0191 | 0.0413 | 0.0005 | 8.13 |
| 6 | 2.01 | 0.0022 | 0.0092 | 0.0193 | 0.0005 | 16.5 |
| 7 | 2.26 | 0.0175 | 0.0720 | 0.1520 | 0.0037 | 2.10 |
| 8 | 2.42 | 0.0028 | 0.0155 | 0.0350 | 0.0005 | 9.96 |
| 9 | 2.55 | 0.0022 | 0.0134 | 0.0302 | 0.0003 | 11.6 |
| 10 | 2.98 | 0.0048 | 0.0259 | 0.0576 | 0.0024 | 5.63 |
| 11 | 2.99 | 0.0039 | 0.0210 | 0.0467 | 0.0017 | 7.00 |
| 12 | 3.07 | 0.0097 | 0.0456 | 0.0989 | 0.0031 | 3.27 |
| 13 | 3.26 | 0.0063 | 0.0325 | 0.0723 | 0.0055 | 4.19 |
| 14 | 3.34 | 0.0053 | 0.0283 | 0.0635 | 0.0035 | 5.01 |
| 15 | 3.53 | 0.0059 | 0.0293 | 0.0651 | 0.0024 | 5.03 |
| 16 | 3.60 | 0.0041 | 0.0203 | 0.0448 | 0.0085 | 5.52 |
| 17 | 3.71 | 0.0046 | 0.0304 | 0.0705 | 0.0015 | 4.99 |
| 18 | 3.76 | 0.0041 | 0.0213 | 0.0483 | 0.0043 | 6.22 |
| 19 | 3.96 | 0.0086 | 0.0401 | 0.0887 | 0.0021 | 3.77 |
| 20 | 3.99 | 0.0116 | 0.0501 | 0.1081 | 0.0053 | 2.87 |
| 21 | 4.22 | 0.0189 | 0.0686 | 0.1448 | 0.0028 | 2.23 |
| 22 | 4.24 | 0.0056 | 0.0314 | 0.0711 | 0.0018 | 4.79 |
| 23 | 4.39 | 0.0075 | 0.0407 | 0.0923 | 0.0040 | 3.56 |
| 24 | 4.46 | 0.0100 | 0.0486 | 0.1065 | 0.0040 | 3.03 |
| 25 | 4.53 | 0.0068 | 0.0386 | 0.0870 | 0.0045 | 3.70 |
| 26 | 4.71 | 0.0176 | 0.0636 | 0.1349 | 0.0054 | 2.31 |
| 27 | 4.87 | 0.0188 | 0.0664 | 0.1396 | 0.0036 | 2.27 |
| 28 | 4.88 | 0.0119 | 0.0495 | 0.1081 | 0.0017 | 3.11 |
| 29 | 5.11 | 0.0101 | 0.0425 | 0.0921 | 0.0059 | 3.28 |
| 30 | 5.13 | 0.0176 | 0.0593 | 0.1236 | 0.0047 | 2.49 |
| 31 | 5.30 | 0.0163 | 0.0638 | 0.1372 | 0.0016 | 2.43 |
| 32 | 5.39 | 0.0099 | 0.0483 | 0.1064 | 0.0016 | 3.19 |
| 33 | 5.52 | 0.0228 | 0.0835 | 0.1768 | 0.0051 | 1.80 |
| 34 | 5.62 | 0.0148 | 0.0720 | 0.1588 | 0.0006 | 2.19 |
| 35 | 5.84 | 0.0280 | 0.1099 | 0.2333 | 0.0021 | 1.42 |
| 36 | 5.92 | 0.0124 | 0.0565 | 0.1245 | 0.0021 | 2.71 |
| 37 | 6.07 | 0.0187 | 0.0718 | 0.1537 | 0.0021 | 2.15 |
| 38 | 6.14 | 0.0152 | 0.0720 | 0.1578 | 0.0063 | 2.03 |
| 39 | 6.24 | 0.0160 | 0.0699 | 0.1532 | 0.0021 | 2.21 |
| 40 | 6.44 | 0.0217 | 0.0971 | 0.2108 | 0.0027 | 1.59 |
| 41 | 6.55 | 0.0216 | 0.0894 | 0.1931 | 0.0016 | 1.75 |
| 42 | 6.64 | 0.0212 | 0.0885 | 0.1924 | 0.0017 | 1.76 |
| 43 | 6.86 | 0.0180 | 0.0656 | 0.1390 | 0.0055 | 2.24 |
| 44 | 6.97 | 0.0188 | 0.0815 | 0.1769 | 0.0011 | 1.93 |
| 45 | 7.07 | 0.0165 | 0.0804 | 0.1778 | 0.0015 | 1.94 |
| 46 | 7.45 | 0.0208 | 0.0809 | 0.1733 | 0.0034 | 1.89 |
| 47 | 7.50 | 0.0202 | 0.0831 | 0.1798 | 0.0028 | 1.85 |
| 48 | 7.65 | 0.0181 | 0.0890 | 0.1972 | 0.0004 | 1.78 |
| 49 | 7.99 | 0.0202 | 0.0980 | 0.2167 | 0.0011 | 1.61 |
| 50 | 8.03 | 0.0174 | 0.0805 | 0.1771 | 0.0011 | 1.95 |
| 51 | 8.25 | 0.0176 | 0.0721 | 0.1564 | 0.0007 | 2.19 |
| 52 | 8.37 | 0.0207 | 0.0786 | 0.1670 | 0.0018 | 1.98 |
| 53 | 8.41 | 0.0203 | 0.0921 | 0.2014 | 0.0008 | 1.71 |
| 54 | 8.52 | 0.0119 | 0.0520 | 0.1138 | 0.0079 | 2.65 |
| 55 | 8.79 | 0.0176 | 0.0732 | 0.1582 | 0.0004 | 2.16 |
| 56 | 8.87 | 0.0182 | 0.0740 | 0.1601 | 0.0079 | 1.94 |
| 57 | 8.98 | 0.0292 | 0.1016 | 0.2146 | 0.0096 | 1.43 |
| 58 | 9.10 | 0.0441 | 0.1592 | 0.3340 | 0.0091 | 0.946 |
| 59 | 9.50 | 0.0474 | 0.1464 | 0.3023 | 0.0089 | 1.02 |
| 60 | 9.75 | 0.0439 | 0.1731 | 0.3698 | 0.0028 | 0.905 |
| 61 | 10.05 | 0.0325 | 0.1197 | 0.2531 | 0.0014 | 1.31 |
| 62 | 10.16 | 0.0355 | 0.1455 | 0.3130 | 0.0033 | 1.07 |
| 63 | 10.25 | 0.0522 | 0.1904 | 0.4041 | 0.0016 | 0.829 |
| 64 | 10.43 | 0.0450 | 0.1652 | 0.3499 | 0.0020 | 0.952 |
| 65 | 10.53 | 0.0537 | 0.1829 | 0.3829 | 0.0010 | 0.866 |
| 66 | 10.61 | 0.0565 | 0.2004 | 0.4215 | 0.0017 | 0.787 |
| 67 | 10.87 | 0.0484 | 0.1635 | 0.3417 | 0.0005 | 0.970 |
| 68 | 11.12 | 0.0611 | 0.2082 | 0.4362 | 0.0080 | 0.736 |
| 69 | 11.29 | 0.0459 | 0.1447 | 0.3003 | 0.0018 | 1.09 |
| 70 | 11.32 | 0.0870 | 0.2842 | 0.5860 | 0.0001 | 0.560 |
| 71 | 11.64 | 0.0785 | 0.2501 | 0.5175 | 0.0036 | 0.627 |
| 72 | 11.85 | 0.0592 | 0.1854 | 0.3827 | 0.0014 | 0.852 |
| 73 | 12.17 | 0.0856 | 0.2353 | 0.4758 | 0.0017 | 0.672 |
| 74 | 12.20 | 0.1013 | 0.3079 | 0.6322 | 0.0020 | 0.514 |
| 75 | 12.27 | 0.0578 | 0.1877 | 0.3886 | 0.0044 | 0.828 |
| 76 | 12.41 | 0.0702 | 0.2103 | 0.4331 | 0.0027 | 0.747 |
| 77 | 12.62 | 0.0713 | 0.2165 | 0.4446 | 0.0008 | 0.732 |
| 78 | 12.67 | 0.0738 | 0.2197 | 0.4497 | 0.0025 | 0.716 |
| 79 | 12.73 | 0.0880 | 0.2738 | 0.5618 | 0.0011 | 0.579 |
| 80 | 12.98 | 0.0755 | 0.2084 | 0.4215 | 0.0015 | 0.758 |
| 81 | 13.16 | 0.1060 | 0.2787 | 0.5582 | 0.0000 | 0.571 |
| 82 | 13.31 | 0.0764 | 0.1964 | 0.3924 | 0.0022 | 0.801 |
| 83 | 13.46 | 0.0808 | 0.2257 | 0.4564 | 0.0034 | 0.695 |
| 84 | 13.59 | 0.1078 | 0.2841 | 0.5681 | 0.0016 | 0.557 |
| 85 | 13.72 | 0.0916 | 0.2418 | 0.4851 | 0.0025 | 0.652 |
| 86 | 13.88 | 0.1003 | 0.2556 | 0.5089 | 0.0030 | 0.615 |
| 87 | 13.98 | 0.1050 | 0.2603 | 0.5154 | 0.0034 | 0.603 |
| 88 | 14.13 | 0.0933 | 0.2623 | 0.5314 | 0.0031 | 0.600 |
| 89 | 14.28 | 0.0913 | 0.2366 | 0.4728 | 0.0011 | 0.670 |
| 90 | 14.34 | 0.1095 | 0.2772 | 0.5530 | 0.0027 | 0.569 |
| 91 | 14.42 | 0.0952 | 0.2492 | 0.4979 | 0.0016 | 0.634 |
| 92 | 14.45 | 0.0769 | 0.1887 | 0.3740 | 0.0020 | 0.835 |
| 93 | 14.69 | 0.0830 | 0.2051 | 0.4061 | 0.0041 | 0.761 |
| 94 | 14.73 | 0.0951 | 0.2385 | 0.4748 | 0.0017 | 0.663 |
| 95 | 14.85 | 0.1006 | 0.2366 | 0.4635 | 0.0018 | 0.668 |
| 96 | 15.07 | 0.1253 | 0.2857 | 0.5552 | 0.0020 | 0.553 |
| 97 | 15.30 | 0.1164 | 0.2554 | 0.4918 | 0.0030 | 0.616 |
| 98 | 15.72 | 0.1083 | 0.2511 | 0.4899 | 0.0040 | 0.624 |
| 99 | 15.81 | 0.1073 | 0.2441 | 0.4748 | 0.0060 | 0.637 |
| 100 | 15.89 | 0.0978 | 0.2290 | 0.4505 | 0.0011 | 0.692 |
| 101 | 15.97 | 0.1327 | 0.3040 | 0.5924 | 0.0031 | 0.518 |
| 102 | 16.06 | 0.1231 | 0.2811 | 0.5469 | 0.0035 | 0.559 |
| 103 | 16.23 | 0.1101 | 0.2434 | 0.4708 | 0.0022 | 0.648 |
| 104 | 16.33 | 0.1239 | 0.2682 | 0.5155 | 0.0028 | 0.587 |
| 105 | 16.47 | 0.1203 | 0.2660 | 0.5126 | 0.0039 | 0.590 |
| 106 | 16.73 | 0.1002 | 0.2054 | 0.3898 | 0.0044 | 0.759 |
| 107 | 16.82 | 0.1771 | 0.3640 | 0.6893 | 0.0064 | 0.430 |
| 108 | 16.93 | 0.0863 | 0.1983 | 0.3865 | 0.0121 | 0.757 |
| 109 | 17.09 | 0.0982 | 0.2086 | 0.3992 | 0.0058 | 0.742 |
| 110 | 17.28 | 0.1489 | 0.3124 | 0.5960 | 0.0053 | 0.501 |
| 111 | 17.37 | 0.1472 | 0.2980 | 0.5650 | 0.0018 | 0.531 |
| 112 | 17.81 | 0.1537 | 0.2947 | 0.5495 | 0.0009 | 0.538 |
| 113 | 18.32 | 0.1127 | 0.2141 | 0.3984 | 0.0045 | 0.728 |
| 114 | 18.51 | 0.1539 | 0.2971 | 0.5551 | 0.0044 | 0.528 |
| 115 | 18.75 | 0.1631 | 0.3110 | 0.5784 | 0.0064 | 0.501 |
| 116 | 19.00 | 0.1609 | 0.3008 | 0.5556 | 0.0176 | 0.500 |
| 117 | 19.19 | 0.1987 | 0.3547 | 0.6483 | 0.0000 | 0.449 |
| 118 | 19.77 | 0.2344 | 0.4133 | 0.7519 | 0.0055 | 0.380 |
| 119 | 20.19 | 0.2211 | 0.3826 | 0.6925 | 0.0077 | 0.408 |
| 120 | 20.32 | 0.2178 | 0.3767 | 0.6813 | 0.0035 | 0.419 |
| 121 | 20.36 | 0.2304 | 0.3855 | 0.6921 | 0.0057 | 0.407 |
| 122 | 20.67 | 0.1735 | 0.2981 | 0.5376 | 0.0064 | 0.523 |
| 123 | 21.65 | 0.1770 | 0.2905 | 0.5167 | 0.0293 | 0.498 |
| 124 | 22.40 | 0.2303 | 0.3686 | 0.6499 | 0.0153 | 0.415 |
| 125 | 22.74 | 0.1902 | 0.3089 | 0.5460 | 0.0000 | 0.515 |
| 126 | 29.72 | 0.0095 | 0.0120 | 0.0190 | 0.2380 | 0.637 |

Over the whole mesh at 300 K, with the branches numbered by frequency and the means weighted by heat capacity:

| Branch | Mean THz | Heat capacity (kJ/(m³ K)) | Mean speed (km/s) | Mean width (THz) | Particle conductivity (mW/(m K)) |
| --- | --- | --- | --- | --- | --- |
| 1 | 1.46 | 24.7 | 1.605 | 0.0183 | 709.0 |
| 2 | 1.65 | 24.6 | 1.713 | 0.0192 | 826.2 |
| 3 | 1.91 | 24.6 | 1.231 | 0.0294 | 454.0 |
| 4 | 2.06 | 24.8 | 1.187 | 0.0330 | 237.5 |
| 5 | 2.22 | 24.7 | 0.994 | 0.0298 | 124.3 |
| 6 | 2.38 | 24.7 | 1.224 | 0.0359 | 95.3 |
| 7 | 2.56 | 24.6 | 1.414 | 0.0335 | 125.3 |
| 8 | 2.72 | 24.6 | 1.071 | 0.0239 | 165.9 |
| 9 | 2.87 | 24.6 | 1.221 | 0.0248 | 117.6 |
| 10 | 3.04 | 24.5 | 0.884 | 0.0299 | 48.8 |
| 11 | 3.14 | 24.5 | 0.640 | 0.0313 | 25.3 |
| 12 | 3.25 | 24.4 | 0.441 | 0.0292 | 11.5 |
| 13 | 3.34 | 24.4 | 0.693 | 0.0296 | 30.0 |
| 14 | 3.47 | 24.4 | 0.633 | 0.0336 | 25.0 |
| 15 | 3.59 | 24.3 | 0.848 | 0.0336 | 43.6 |
| 16 | 3.70 | 24.3 | 1.060 | 0.0363 | 55.5 |
| 17 | 3.79 | 24.2 | 0.893 | 0.0385 | 37.6 |
| 18 | 3.91 | 24.2 | 0.715 | 0.0448 | 22.7 |
| 19 | 4.04 | 24.1 | 0.702 | 0.0451 | 19.9 |
| 20 | 4.13 | 24.1 | 0.517 | 0.0453 | 9.9 |
| 21 | 4.23 | 24.1 | 0.533 | 0.0492 | 9.8 |
| 22 | 4.32 | 24.0 | 0.345 | 0.0519 | 3.5 |
| 23 | 4.41 | 24.0 | 0.360 | 0.0637 | 3.5 |
| 24 | 4.51 | 23.9 | 0.412 | 0.0624 | 4.6 |
| 25 | 4.62 | 23.9 | 0.400 | 0.0555 | 4.8 |
| 26 | 4.73 | 23.8 | 0.367 | 0.0549 | 4.1 |
| 27 | 4.83 | 23.8 | 0.397 | 0.0562 | 4.8 |
| 28 | 4.92 | 23.7 | 0.473 | 0.0614 | 8.6 |
| 29 | 5.06 | 23.7 | 0.572 | 0.0629 | 11.2 |
| 30 | 5.17 | 23.6 | 0.570 | 0.0564 | 10.9 |
| 31 | 5.31 | 23.5 | 0.600 | 0.0583 | 12.1 |
| 32 | 5.45 | 23.5 | 0.457 | 0.0608 | 6.1 |
| 33 | 5.60 | 23.4 | 0.461 | 0.0662 | 5.5 |
| 34 | 5.76 | 23.3 | 0.466 | 0.0767 | 4.4 |
| 35 | 5.90 | 23.2 | 0.543 | 0.0762 | 7.5 |
| 36 | 6.05 | 23.1 | 0.577 | 0.0754 | 7.4 |
| 37 | 6.17 | 23.1 | 0.614 | 0.0759 | 7.3 |
| 38 | 6.29 | 23.0 | 0.602 | 0.0752 | 8.1 |
| 39 | 6.40 | 22.9 | 0.636 | 0.0755 | 8.7 |
| 40 | 6.55 | 22.8 | 0.417 | 0.0788 | 3.3 |
| 41 | 6.67 | 22.7 | 0.455 | 0.0797 | 4.2 |
| 42 | 6.81 | 22.7 | 0.439 | 0.0838 | 3.4 |
| 43 | 6.93 | 22.6 | 0.418 | 0.0814 | 3.3 |
| 44 | 7.05 | 22.5 | 0.361 | 0.0799 | 2.5 |
| 45 | 7.15 | 22.4 | 0.415 | 0.0772 | 3.2 |
| 46 | 7.33 | 22.3 | 0.503 | 0.0830 | 4.5 |
| 47 | 7.50 | 22.2 | 0.389 | 0.0852 | 2.4 |
| 48 | 7.69 | 22.1 | 0.533 | 0.0896 | 4.8 |
| 49 | 7.84 | 22.0 | 0.544 | 0.0973 | 4.5 |
| 50 | 7.97 | 21.9 | 0.452 | 0.0944 | 3.1 |
| 51 | 8.10 | 21.8 | 0.473 | 0.0944 | 3.5 |
| 52 | 8.22 | 21.7 | 0.505 | 0.0919 | 3.8 |
| 53 | 8.33 | 21.6 | 0.556 | 0.0907 | 5.8 |
| 54 | 8.49 | 21.5 | 0.483 | 0.0892 | 3.9 |
| 55 | 8.70 | 21.3 | 0.406 | 0.1098 | 2.0 |
| 56 | 8.86 | 21.2 | 0.452 | 0.1229 | 2.2 |
| 57 | 9.03 | 21.1 | 0.413 | 0.1239 | 1.8 |
| 58 | 9.24 | 20.9 | 0.624 | 0.1154 | 5.4 |
| 59 | 9.46 | 20.7 | 0.551 | 0.1151 | 3.7 |
| 60 | 9.64 | 20.6 | 0.458 | 0.1396 | 2.0 |
| 61 | 9.78 | 20.5 | 0.673 | 0.1310 | 4.5 |
| 62 | 9.95 | 20.3 | 0.815 | 0.1360 | 6.3 |
| 63 | 10.09 | 20.2 | 0.726 | 0.1457 | 5.1 |
| 64 | 10.23 | 20.1 | 0.641 | 0.1496 | 3.7 |
| 65 | 10.34 | 20.0 | 0.565 | 0.1462 | 2.8 |
| 66 | 10.49 | 19.9 | 0.533 | 0.1449 | 2.6 |
| 67 | 10.67 | 19.7 | 0.482 | 0.1654 | 1.8 |
| 68 | 10.98 | 19.4 | 0.449 | 0.1795 | 1.8 |
| 69 | 11.19 | 19.3 | 0.366 | 0.2178 | 0.9 |
| 70 | 11.41 | 19.1 | 0.410 | 0.2156 | 0.9 |
| 71 | 11.61 | 18.9 | 0.411 | 0.2202 | 1.0 |
| 72 | 11.77 | 18.8 | 0.427 | 0.2012 | 1.2 |
| 73 | 11.99 | 18.6 | 0.475 | 0.2330 | 1.4 |
| 74 | 12.13 | 18.4 | 0.263 | 0.2338 | 0.3 |
| 75 | 12.29 | 18.3 | 0.184 | 0.2226 | 0.2 |
| 76 | 12.44 | 18.2 | 0.274 | 0.2393 | 0.4 |
| 77 | 12.59 | 18.0 | 0.259 | 0.2193 | 0.4 |
| 78 | 12.70 | 17.9 | 0.383 | 0.2274 | 0.8 |
| 79 | 12.88 | 17.8 | 0.461 | 0.2479 | 0.9 |
| 80 | 13.06 | 17.6 | 0.347 | 0.2658 | 0.7 |
| 81 | 13.29 | 17.4 | 0.248 | 0.2506 | 0.3 |
| 82 | 13.38 | 17.3 | 0.243 | 0.2400 | 0.4 |
| 83 | 13.54 | 17.1 | 0.377 | 0.2471 | 0.8 |
| 84 | 13.69 | 17.0 | 0.450 | 0.2497 | 1.1 |
| 85 | 13.84 | 16.9 | 0.359 | 0.2545 | 0.6 |
| 86 | 13.95 | 16.8 | 0.300 | 0.2475 | 0.5 |
| 87 | 14.07 | 16.7 | 0.362 | 0.2456 | 0.6 |
| 88 | 14.18 | 16.6 | 0.273 | 0.2464 | 0.4 |
| 89 | 14.30 | 16.4 | 0.477 | 0.2480 | 1.1 |
| 90 | 14.44 | 16.3 | 0.606 | 0.2564 | 1.9 |
| 91 | 14.60 | 16.2 | 0.607 | 0.2583 | 1.6 |
| 92 | 14.73 | 16.0 | 0.529 | 0.2549 | 1.3 |
| 93 | 14.86 | 15.9 | 0.590 | 0.2504 | 1.6 |
| 94 | 14.94 | 15.8 | 0.632 | 0.2374 | 1.8 |
| 95 | 15.10 | 15.7 | 0.775 | 0.2456 | 3.0 |
| 96 | 15.30 | 15.5 | 0.610 | 0.2398 | 1.9 |
| 97 | 15.48 | 15.3 | 0.520 | 0.2224 | 1.3 |
| 98 | 15.69 | 15.2 | 0.243 | 0.2441 | 0.2 |
| 99 | 15.79 | 15.1 | 0.297 | 0.2431 | 0.4 |
| 100 | 15.93 | 14.9 | 0.351 | 0.2605 | 0.6 |
| 101 | 16.04 | 14.8 | 0.298 | 0.2747 | 0.3 |
| 102 | 16.13 | 14.8 | 0.293 | 0.2789 | 0.3 |
| 103 | 16.29 | 14.6 | 0.409 | 0.2890 | 0.6 |
| 104 | 16.40 | 14.5 | 0.319 | 0.3073 | 0.3 |
| 105 | 16.51 | 14.4 | 0.367 | 0.2884 | 0.4 |
| 106 | 16.67 | 14.3 | 0.343 | 0.2912 | 0.4 |
| 107 | 16.81 | 14.1 | 0.324 | 0.2634 | 0.4 |
| 108 | 16.93 | 14.0 | 0.275 | 0.2724 | 0.3 |
| 109 | 17.08 | 13.9 | 0.338 | 0.2339 | 0.4 |
| 110 | 17.30 | 13.7 | 0.337 | 0.2734 | 0.4 |
| 111 | 17.48 | 13.5 | 0.313 | 0.2865 | 0.3 |
| 112 | 17.94 | 13.1 | 0.552 | 0.2782 | 1.0 |
| 113 | 18.28 | 12.8 | 0.409 | 0.2675 | 0.6 |
| 114 | 18.61 | 12.5 | 0.613 | 0.2994 | 1.0 |
| 115 | 18.82 | 12.3 | 0.394 | 0.3349 | 0.4 |
| 116 | 19.02 | 12.2 | 0.336 | 0.3483 | 0.3 |
| 117 | 19.33 | 11.9 | 0.401 | 0.3412 | 0.4 |
| 118 | 19.63 | 11.6 | 0.440 | 0.3688 | 0.4 |
| 119 | 20.13 | 11.2 | 0.284 | 0.3916 | 0.1 |
| 120 | 20.45 | 11.0 | 0.374 | 0.4035 | 0.2 |
| 121 | 20.60 | 10.8 | 0.620 | 0.3843 | 0.7 |
| 122 | 20.95 | 10.6 | 0.790 | 0.3370 | 1.3 |
| 123 | 21.73 | 9.9 | 0.560 | 0.3060 | 0.7 |
| 124 | 22.19 | 9.6 | 0.814 | 0.3333 | 1.2 |
| 125 | 22.49 | 9.4 | 0.505 | 0.2826 | 0.5 |
| 126 | 29.78 | 4.9 | 0.230 | 0.1510 | 0.1 |

The heat capacity comes to 2.42 MJ/(m³ K), and the last column to 3.46 W/(m K). The mean mode moves at 0.57 km/s and has a width of 0.14 THz, against a mean spacing between branches of 29.89/126 = 0.24 THz. Weighted by the particle conductivity, the median speed is 2.49 km/s, the median lifetime 16 ps and the median mean free path 41 nm.

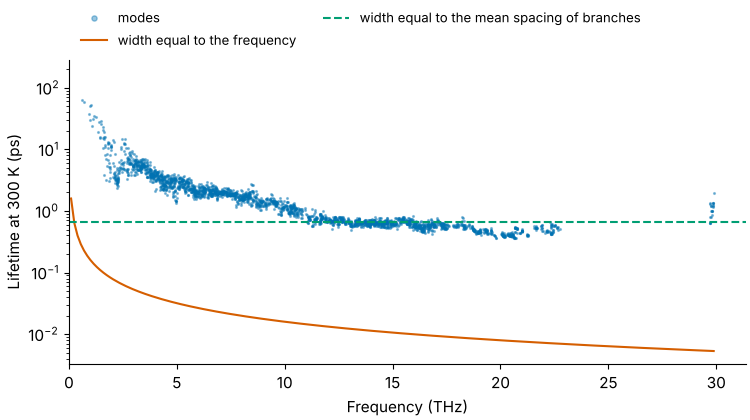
The lifetimes at 300 K of 2,500 modes of ordering F2-1, picked at random from the mesh's distinct wave vectors. Modes below the dashed line overlap their neighbours, as do some above it where branches crowd. Below the solid line a mode would hardly oscillate, and none of those drawn lies there.

#### The conductivity

Conductivities are in W/(m K). x, y and z are the Cartesian axes in which the conventional cell's unit vectors are a = (1.000, −0.001, 0.000), b = (−0.210, 0.978, 0.003), c = (−0.121, −0.178, 0.977).

| T (K) | xx | yy | zz | yz | xz | xy | Mean as particles | Mean between branches | Mean in total | Width ÷ frequency, capped at 100%, mean by heat capacity |
| --- | --- | --- | --- | --- | --- | --- | --- | --- | --- | --- |
| 50 | 59.262 | 31.391 | 24.303 | −1.544 | −0.309 | 1.142 | 38.306 | 0.013 | 38.319 | 0.1% |
| 100 | 24.267 | 9.360 | 7.889 | −0.479 | −0.013 | 0.305 | 13.768 | 0.070 | 13.838 | 0.3% |
| 150 | 14.836 | 5.184 | 4.519 | −0.271 | 0.007 | 0.168 | 8.020 | 0.159 | 8.179 | 0.5% |
| 200 | 10.702 | 3.585 | 3.204 | −0.194 | 0.009 | 0.118 | 5.580 | 0.250 | 5.830 | 0.8% |
| 300 | 7.097 | 2.306 | 2.157 | −0.139 | 0.007 | 0.081 | 3.463 | 0.390 | 3.853 | 1.3% |
| 400 | 5.496 | 1.778 | 1.730 | −0.117 | 0.006 | 0.066 | 2.522 | 0.479 | 3.001 | 1.9% |
| 500 | 4.589 | 1.492 | 1.501 | −0.106 | 0.006 | 0.058 | 1.989 | 0.538 | 2.527 | 2.3% |
| 600 | 3.999 | 1.313 | 1.359 | −0.098 | 0.007 | 0.053 | 1.645 | 0.579 | 2.224 | 2.8% |
| 750 | 3.417 | 1.144 | 1.225 | −0.091 | 0.007 | 0.048 | 1.308 | 0.621 | 1.929 | 3.6% |
| 900 | 3.029 | 1.037 | 1.140 | −0.086 | 0.008 | 0.044 | 1.087 | 0.649 | 1.735 | 4.3% |

At 300 K the principal values are 2.07, 2.39 and 7.10, and the terms between branches give 10% of the mean. From 300 to 600 K the mean goes as T to the power −0.79, where particles with a classical heat capacity would give −1. The value at 50 K hangs on few modes, and is the least sure.

With the heat capacity C, the mean conductivity gives the diffusivity κ/C, which sets how fast a change of temperature spreads, and the effusivity √(κC), which sets how much heat a surface takes up.

| T (K) | κ (W/(m K)) | C (MJ/(m³ K)) | Diffusivity (mm²/s) | Effusivity (W √s/(m² K)) |
| --- | --- | --- | --- | --- |
| 100 | 13.8 | 0.982 | 14.1 | 3690 |
| 300 | 3.85 | 2.42 | 1.59 | 3050 |
| 600 | 2.22 | 2.92 | 0.761 | 2550 |

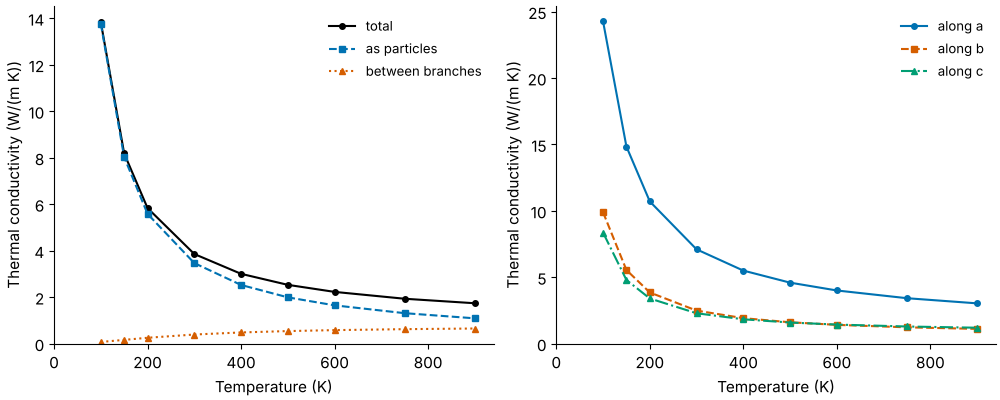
The lattice's thermal conductivity of ordering F2-1, from the first run (on a mesh, with Lorentzian lines), as the mean over directions with its two parts (left), and in total along the conventional cell's axes (right).

#### Which phonons carry it

| Frequency (THz) | Particle conductivity at 300 K (mW/(m K)) |
| --- | --- |
| 0.00 to 1.49 | 1456.0 |
| 1.49 to 2.99 | 1368.0 |
| 2.99 to 4.48 | 378.2 |
| 4.48 to 5.98 | 80.2 |
| 5.98 to 7.47 | 60.9 |
| 7.47 to 8.97 | 35.8 |
| 8.97 to 10.46 | 35.6 |
| 10.46 to 11.96 | 9.6 |
| 11.96 to 13.45 | 5.6 |
| 13.45 to 14.95 | 11.4 |
| 14.95 to 16.44 | 10.6 |
| 16.44 to 17.94 | 2.7 |
| 17.94 to 19.43 | 3.4 |
| 19.43 to 20.93 | 1.7 |
| 20.93 to 22.42 | 3.0 |
| 22.42 to 23.92 | 0.4 |
| 23.92 to 25.41 | 0.0 |
| 25.41 to 26.91 | 0.0 |
| 26.91 to 28.40 | 0.0 |
| 28.40 to 29.90 | 0.1 |

| Mean free path up to (nm) | Share of the particle conductivity |
| --- | --- |
| 0.48 | 0.8% |
| 0.96 | 2.6% |
| 1.9 | 6.0% |
| 3.9 | 10.0% |
| 7.7 | 17.5% |
| 15 | 29.6% |
| 31 | 43.2% |
| 62 | 60.1% |
| 124 | 77.3% |

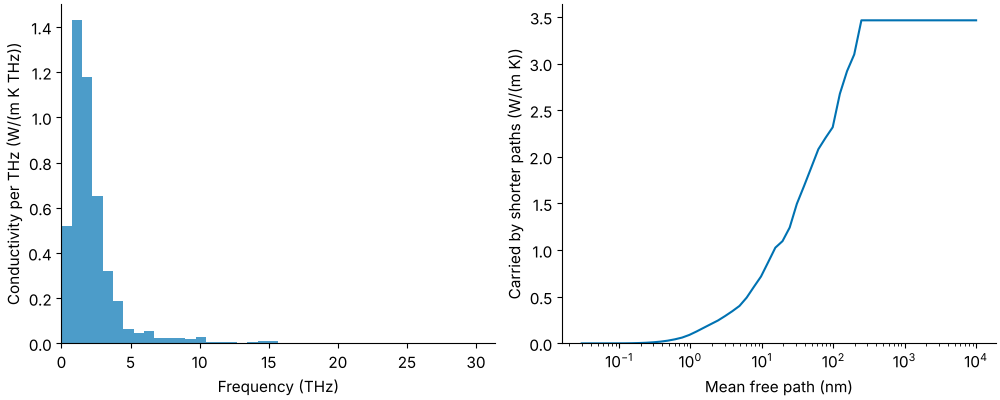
Which phonons of ordering F2-1 carry the particle part of the conductivity at 300 K, by frequency (left) and accumulated over mean free path (right). Half of it comes from under 1.6 THz, and half from paths shorter than 41 nm.

Walls a distance L apart add a rate of about v/L to each mode. This is the mean conductivity with them, taking the terms between branches as unchanged, beside that of an isotopically pure crystal.

| T (K) | Large crystal | L = 10 nm | L = 30 nm | L = 100 nm | L = 1,000 nm | No isotopes |
| --- | --- | --- | --- | --- | --- | --- |
| 100 | 13.8 | 1.38 | 2.72 | 5.02 | 10.6 | 15.0 |
| 300 | 3.85 | 1.39 | 1.99 | 2.72 | 3.64 | 3.93 |
| 600 | 2.22 | 1.26 | 1.58 | 1.89 | 2.17 | 2.24 |

#### Convergence

At 300 K, as means over directions in W/(m K):

| Run | Wave vectors | Range of the constants (Å) | As particles | Between branches | Total |
| --- | --- | --- | --- | --- | --- |
| Main | 126 | 5.18 | 3.463 | 0.390 | 3.853 |
| Coarser mesh | 40 | 5.18 | 2.393 | 0.414 | 2.807 |
| Coarser mesh and shorter range | 40 | 4.25 | 2.262 | 0.415 | 2.678 |

The runs' differences give an error bar on the mean at 300 K. Where the finer mesh gives more, what a mesh misses is taken to go as its spacing.

| Source | Arithmetic | Change (W/(m K)) |
| --- | --- | --- |
| Mesh, carried on to an endless one | (3.853 − 2.807)/(∛(126/40) − 1) | 2.245 |
| Range of the constants | 2.678 − 2.807 | −0.129 |

The root of the sum of their squares is 2.249 W/(m K).

A finite mesh misses the longest sound waves, and relaxation times treat collisions that keep the crystal momentum as if they resisted the flow. Both tend to make the value too low, and leaving out four-phonon scattering and defects makes it too high.

### Ordering F2-5

The structure (42 atoms in the primitive cell) is at rest in the potential, and its harmonic constants come from a supercell of 3066 atoms.

#### How anharmonic it is

Six supercells were drawn at each temperature from the harmonic phonons' own distribution of displacements, with zero-point motion and without modes under 0.3 THz. The measure is the rms of the force that the harmonic constants miss, over the rms of the whole force. The test's supercell is smaller than the phonons', and has harmonic constants of its own. Perturbation theory is taken here to be rough where that passes 0.4.

| T (K) | All atoms | O | Cl | V | Sn |
| --- | --- | --- | --- | --- | --- |
| 100 | 0.219 | 0.215 | 0.163 | 0.225 | 0.227 |
| 300 | 0.253 | 0.248 | 0.231 | 0.271 | 0.249 |
| 600 | 0.310 | 0.301 | 0.324 | 0.319 | 0.320 |

#### Third-order force constants

Each atom of the primitive cell was moved by ±0.03 Å along each axis, together with each atom within 5.09 Å of it, in a supercell of 168 atoms. That took 63,648 supercells. From the force F on a third atom, Φ = −[F(+,+) − F(+,−) − F(−,+) + F(−,−)]/(4h²), where h is the step. The constants were kept for the 36,420 ordered sets of three atoms, the first in the primitive cell, that all lie within that range of one another. They should not depend on the order of the three, and averaging over the orders changed them by 0.95%. They should also sum to zero over any one atom, since moving the whole crystal costs nothing. The cut-off breaks that rule slightly, and restoring it changed them by 2.99%.

#### Widths

A mode decays into two others, or merges with one, at a rate given by the golden rule, and its width is that rate over 2π. The sum runs over a mesh of 126 wave vectors, of which 64 are distinct, with tetrahedra for the conservation of energy. Natural isotopes add a width that doesn't depend on temperature. Widths here are full widths in THz, and a lifetime is τ = 1/(2π × width). These are the optical modes at Γ. The rule fails for a mode that is wider than its frequency, and overstates the isotopes' width in a flat branch. No separate long-range electric term is added to the phonons, so the splitting of longitudinal from transverse optical modes is missing at Γ and rough near it.

| Mode | THz | Width at 100 K | 300 K | 600 K | From isotopes | Lifetime at 300 K (ps) |
| --- | --- | --- | --- | --- | --- | --- |
| 4 | 1.68 | 0.0009 | 0.0044 | 0.0096 | 0.0004 | 33.2 |
| 5 | 1.90 | 0.0030 | 0.0137 | 0.0299 | 0.0002 | 11.4 |
| 6 | 2.08 | 0.0012 | 0.0053 | 0.0115 | 0.0003 | 28.4 |
| 7 | 2.35 | 0.0022 | 0.0127 | 0.0289 | 0.0009 | 11.7 |
| 8 | 2.57 | 0.0021 | 0.0128 | 0.0287 | 0.0004 | 12.1 |
| 9 | 2.66 | 0.0074 | 0.0356 | 0.0775 | 0.0050 | 3.92 |
| 10 | 2.90 | 0.0037 | 0.0226 | 0.0515 | 0.0038 | 6.03 |
| 11 | 2.93 | 0.0028 | 0.0183 | 0.0421 | 0.0009 | 8.29 |
| 12 | 3.05 | 0.0049 | 0.0251 | 0.0554 | 0.0019 | 5.89 |
| 13 | 3.20 | 0.0066 | 0.0332 | 0.0732 | 0.0034 | 4.35 |
| 14 | 3.35 | 0.0057 | 0.0289 | 0.0638 | 0.0019 | 5.18 |
| 15 | 3.43 | 0.0055 | 0.0311 | 0.0706 | 0.0017 | 4.85 |
| 16 | 3.62 | 0.0044 | 0.0233 | 0.0521 | 0.0032 | 6.01 |
| 17 | 3.71 | 0.0029 | 0.0218 | 0.0513 | 0.0012 | 6.92 |
| 18 | 3.75 | 0.0042 | 0.0194 | 0.0425 | 0.0094 | 5.52 |
| 19 | 3.89 | 0.0065 | 0.0298 | 0.0657 | 0.0095 | 4.05 |
| 20 | 3.94 | 0.0076 | 0.0361 | 0.0805 | 0.0029 | 4.08 |
| 21 | 4.00 | 0.0051 | 0.0280 | 0.0632 | 0.0064 | 4.63 |
| 22 | 4.14 | 0.0078 | 0.0405 | 0.0904 | 0.0025 | 3.70 |
| 23 | 4.25 | 0.0086 | 0.0430 | 0.0960 | 0.0023 | 3.51 |
| 24 | 4.33 | 0.0082 | 0.0413 | 0.0918 | 0.0071 | 3.29 |
| 25 | 4.51 | 0.0081 | 0.0444 | 0.1006 | 0.0042 | 3.28 |
| 26 | 4.77 | 0.0099 | 0.0409 | 0.0893 | 0.0008 | 3.82 |
| 27 | 4.93 | 0.0218 | 0.0744 | 0.1553 | 0.0054 | 1.99 |
| 28 | 5.00 | 0.0140 | 0.0506 | 0.1071 | 0.0014 | 3.06 |
| 29 | 5.12 | 0.0171 | 0.0620 | 0.1312 | 0.0102 | 2.20 |
| 30 | 5.14 | 0.0187 | 0.0665 | 0.1400 | 0.0054 | 2.22 |
| 31 | 5.21 | 0.0215 | 0.0774 | 0.1640 | 0.0036 | 1.96 |
| 32 | 5.32 | 0.0077 | 0.0407 | 0.0919 | 0.0006 | 3.85 |
| 33 | 5.51 | 0.0236 | 0.0883 | 0.1884 | 0.0021 | 1.76 |
| 34 | 5.59 | 0.0139 | 0.0667 | 0.1481 | 0.0007 | 2.36 |
| 35 | 5.68 | 0.0193 | 0.0878 | 0.1906 | 0.0104 | 1.62 |
| 36 | 5.87 | 0.0223 | 0.0866 | 0.1836 | 0.0078 | 1.69 |
| 37 | 6.15 | 0.0162 | 0.0729 | 0.1603 | 0.0006 | 2.16 |
| 38 | 6.23 | 0.0186 | 0.0742 | 0.1591 | 0.0022 | 2.08 |
| 39 | 6.33 | 0.0142 | 0.0672 | 0.1482 | 0.0011 | 2.33 |
| 40 | 6.46 | 0.0159 | 0.0715 | 0.1575 | 0.0030 | 2.14 |
| 41 | 6.56 | 0.0180 | 0.0793 | 0.1710 | 0.0058 | 1.87 |
| 42 | 6.76 | 0.0178 | 0.0778 | 0.1702 | 0.0044 | 1.94 |
| 43 | 6.92 | 0.0156 | 0.0660 | 0.1430 | 0.0020 | 2.34 |
| 44 | 7.04 | 0.0129 | 0.0603 | 0.1330 | 0.0009 | 2.60 |
| 45 | 7.32 | 0.0141 | 0.0577 | 0.1250 | 0.0004 | 2.74 |
| 46 | 7.43 | 0.0160 | 0.0769 | 0.1710 | 0.0043 | 1.96 |
| 47 | 7.60 | 0.0181 | 0.0822 | 0.1792 | 0.0025 | 1.88 |
| 48 | 7.72 | 0.0152 | 0.0720 | 0.1587 | 0.0018 | 2.16 |
| 49 | 7.96 | 0.0162 | 0.0774 | 0.1705 | 0.0006 | 2.04 |
| 50 | 8.08 | 0.0164 | 0.0764 | 0.1674 | 0.0026 | 2.02 |
| 51 | 8.31 | 0.0192 | 0.0774 | 0.1666 | 0.0015 | 2.02 |
| 52 | 8.39 | 0.0126 | 0.0604 | 0.1346 | 0.0025 | 2.53 |
| 53 | 8.52 | 0.0146 | 0.0687 | 0.1524 | 0.0019 | 2.25 |
| 54 | 8.55 | 0.0165 | 0.0724 | 0.1582 | 0.0009 | 2.17 |
| 55 | 8.77 | 0.0342 | 0.1098 | 0.2279 | 0.0762 | 0.855 |
| 56 | 8.89 | 0.0241 | 0.0948 | 0.2047 | 0.0015 | 1.65 |
| 57 | 8.96 | 0.0179 | 0.0752 | 0.1637 | 0.0012 | 2.08 |
| 58 | 9.13 | 0.0258 | 0.0983 | 0.2104 | 0.0032 | 1.57 |
| 59 | 9.27 | 0.0332 | 0.1174 | 0.2476 | 0.0044 | 1.31 |
| 60 | 9.44 | 0.0271 | 0.1076 | 0.2320 | 0.0033 | 1.43 |
| 61 | 9.90 | 0.0433 | 0.2021 | 0.4508 | 0.0018 | 0.780 |
| 62 | 10.12 | 0.0414 | 0.1588 | 0.3392 | 0.0044 | 0.975 |
| 63 | 10.20 | 0.0380 | 0.1503 | 0.3226 | 0.0013 | 1.05 |
| 64 | 10.34 | 0.0277 | 0.1135 | 0.2441 | 0.0006 | 1.39 |
| 65 | 10.57 | 0.0370 | 0.1382 | 0.2941 | 0.0039 | 1.12 |
| 66 | 10.71 | 0.0410 | 0.1540 | 0.3295 | 0.0013 | 1.02 |
| 67 | 10.83 | 0.0386 | 0.1322 | 0.2782 | 0.0009 | 1.20 |
| 68 | 10.89 | 0.0385 | 0.1391 | 0.2954 | 0.0006 | 1.14 |
| 69 | 11.22 | 0.0560 | 0.1994 | 0.4186 | 0.0103 | 0.759 |
| 70 | 11.43 | 0.0667 | 0.2127 | 0.4415 | 0.0000 | 0.748 |
| 71 | 11.49 | 0.0465 | 0.1518 | 0.3206 | 0.0015 | 1.04 |
| 72 | 11.77 | 0.0460 | 0.1413 | 0.2901 | 0.0229 | 0.970 |
| 73 | 11.95 | 0.0701 | 0.2153 | 0.4459 | 0.0010 | 0.736 |
| 74 | 12.06 | 0.0794 | 0.2521 | 0.5228 | 0.0002 | 0.631 |
| 75 | 12.46 | 0.0777 | 0.2328 | 0.4783 | 0.0025 | 0.676 |
| 76 | 12.56 | 0.0745 | 0.2137 | 0.4351 | 0.0014 | 0.740 |
| 77 | 12.73 | 0.0663 | 0.1868 | 0.3786 | 0.0010 | 0.848 |
| 78 | 12.79 | 0.0627 | 0.1817 | 0.3715 | 0.0011 | 0.871 |
| 79 | 12.91 | 0.0716 | 0.2015 | 0.4097 | 0.0014 | 0.784 |
| 80 | 13.09 | 0.0718 | 0.1986 | 0.4032 | 0.0004 | 0.800 |
| 81 | 13.26 | 0.0655 | 0.1861 | 0.3795 | 0.0045 | 0.835 |
| 82 | 13.53 | 0.0868 | 0.2116 | 0.4184 | 0.0069 | 0.729 |
| 83 | 13.58 | 0.0979 | 0.2871 | 0.5843 | 0.0080 | 0.539 |
| 84 | 13.69 | 0.0877 | 0.2396 | 0.4829 | 0.0028 | 0.657 |
| 85 | 13.77 | 0.0905 | 0.2258 | 0.4474 | 0.0017 | 0.700 |
| 86 | 13.85 | 0.0951 | 0.2360 | 0.4681 | 0.0007 | 0.672 |
| 87 | 13.99 | 0.0907 | 0.2347 | 0.4707 | 0.0018 | 0.673 |
| 88 | 14.10 | 0.0827 | 0.2233 | 0.4492 | 0.0015 | 0.708 |
| 89 | 14.12 | 0.0744 | 0.1898 | 0.3802 | 0.0023 | 0.828 |
| 90 | 14.34 | 0.0788 | 0.2015 | 0.4018 | 0.0020 | 0.782 |
| 91 | 14.37 | 0.0898 | 0.2178 | 0.4305 | 0.0028 | 0.722 |
| 92 | 14.44 | 0.0856 | 0.2167 | 0.4316 | 0.0032 | 0.724 |
| 93 | 14.80 | 0.0768 | 0.1928 | 0.3850 | 0.0049 | 0.805 |
| 94 | 14.93 | 0.0858 | 0.2152 | 0.4291 | 0.0030 | 0.730 |
| 95 | 15.04 | 0.0923 | 0.2223 | 0.4395 | 0.0022 | 0.709 |
| 96 | 15.20 | 0.0952 | 0.2299 | 0.4529 | 0.0056 | 0.676 |
| 97 | 15.25 | 0.1034 | 0.2313 | 0.4492 | 0.0027 | 0.680 |
| 98 | 15.39 | 0.0578 | 0.1411 | 0.2787 | 0.0074 | 1.07 |
| 99 | 15.56 | 0.0947 | 0.2199 | 0.4301 | 0.0005 | 0.722 |
| 100 | 15.77 | 0.0931 | 0.2087 | 0.4062 | 0.0025 | 0.754 |
| 101 | 15.88 | 0.1064 | 0.2585 | 0.5137 | 0.0023 | 0.610 |
| 102 | 16.10 | 0.1450 | 0.3283 | 0.6371 | 0.0048 | 0.478 |
| 103 | 16.28 | 0.1558 | 0.3406 | 0.6545 | 0.0016 | 0.465 |
| 104 | 16.40 | 0.1268 | 0.2866 | 0.5554 | 0.0022 | 0.551 |
| 105 | 16.60 | 0.0851 | 0.1965 | 0.3828 | 0.0043 | 0.793 |
| 106 | 16.83 | 0.1198 | 0.2636 | 0.5090 | 0.0005 | 0.602 |
| 107 | 16.88 | 0.1490 | 0.3087 | 0.5892 | 0.0083 | 0.502 |
| 108 | 16.96 | 0.1254 | 0.2590 | 0.4924 | 0.0010 | 0.612 |
| 109 | 17.14 | 0.0967 | 0.2114 | 0.4066 | 0.0001 | 0.753 |
| 110 | 17.32 | 0.1483 | 0.2838 | 0.5295 | 0.0071 | 0.547 |
| 111 | 17.50 | 0.1677 | 0.3318 | 0.6232 | 0.0036 | 0.475 |
| 112 | 17.65 | 0.1289 | 0.2609 | 0.4916 | 0.0144 | 0.578 |
| 113 | 18.46 | 0.1866 | 0.3537 | 0.6595 | 0.0000 | 0.450 |
| 114 | 18.57 | 0.1199 | 0.2577 | 0.4948 | 0.0119 | 0.590 |
| 115 | 18.64 | 0.1644 | 0.3061 | 0.5657 | 0.0074 | 0.508 |
| 116 | 19.17 | 0.1757 | 0.3145 | 0.5751 | 0.0220 | 0.473 |
| 117 | 19.27 | 0.2001 | 0.3673 | 0.6760 | 0.0040 | 0.429 |
| 118 | 19.41 | 0.3638 | 0.6149 | 1.1108 | 0.0071 | 0.256 |
| 119 | 20.00 | 0.2031 | 0.3674 | 0.6706 | 0.0015 | 0.431 |
| 120 | 20.42 | 0.2458 | 0.4145 | 0.7452 | 0.0014 | 0.383 |
| 121 | 20.55 | 0.1527 | 0.2666 | 0.4822 | 0.0090 | 0.578 |
| 122 | 20.76 | 0.1593 | 0.2744 | 0.4945 | 0.0006 | 0.579 |
| 123 | 21.31 | 0.2498 | 0.3949 | 0.6973 | 0.0080 | 0.395 |
| 124 | 21.81 | 0.2423 | 0.3882 | 0.6862 | 0.0067 | 0.403 |
| 125 | 22.58 | 0.2554 | 0.4138 | 0.7312 | 0.0000 | 0.385 |
| 126 | 29.68 | 0.0111 | 0.0139 | 0.0220 | 0.2056 | 0.725 |

Over the whole mesh at 300 K, with the branches numbered by frequency and the means weighted by heat capacity:

| Branch | Mean THz | Heat capacity (kJ/(m³ K)) | Mean speed (km/s) | Mean width (THz) | Particle conductivity (mW/(m K)) |
| --- | --- | --- | --- | --- | --- |
| 1 | 1.49 | 24.6 | 1.835 | 0.0185 | 938.7 |
| 2 | 1.70 | 24.6 | 1.802 | 0.0158 | 1169.2 |
| 3 | 1.95 | 24.5 | 1.872 | 0.0212 | 608.8 |
| 4 | 2.13 | 24.7 | 1.510 | 0.0237 | 219.9 |
| 5 | 2.28 | 24.6 | 1.148 | 0.0266 | 155.7 |
| 6 | 2.46 | 24.6 | 1.599 | 0.0294 | 147.6 |
| 7 | 2.62 | 24.6 | 1.055 | 0.0291 | 82.0 |
| 8 | 2.73 | 24.5 | 0.761 | 0.0252 | 53.0 |
| 9 | 2.88 | 24.5 | 0.966 | 0.0281 | 85.4 |
| 10 | 3.02 | 24.4 | 0.729 | 0.0292 | 36.0 |
| 11 | 3.14 | 24.4 | 0.692 | 0.0254 | 43.4 |
| 12 | 3.22 | 24.4 | 0.486 | 0.0288 | 15.2 |
| 13 | 3.34 | 24.3 | 0.981 | 0.0269 | 68.1 |
| 14 | 3.48 | 24.3 | 0.852 | 0.0302 | 54.8 |
| 15 | 3.58 | 24.2 | 1.024 | 0.0303 | 59.7 |
| 16 | 3.69 | 24.2 | 0.923 | 0.0310 | 51.4 |
| 17 | 3.77 | 24.2 | 0.710 | 0.0318 | 30.7 |
| 18 | 3.88 | 24.1 | 0.559 | 0.0346 | 18.0 |
| 19 | 3.97 | 24.1 | 0.477 | 0.0341 | 15.1 |
| 20 | 4.07 | 24.1 | 0.494 | 0.0349 | 13.7 |
| 21 | 4.15 | 24.0 | 0.618 | 0.0355 | 19.6 |
| 22 | 4.25 | 24.0 | 0.559 | 0.0378 | 14.2 |
| 23 | 4.35 | 23.9 | 0.414 | 0.0437 | 7.2 |
| 24 | 4.46 | 23.9 | 0.460 | 0.0502 | 6.7 |
| 25 | 4.57 | 23.8 | 0.618 | 0.0494 | 12.3 |
| 26 | 4.71 | 23.8 | 0.385 | 0.0527 | 5.1 |
| 27 | 4.86 | 23.7 | 0.504 | 0.0700 | 7.8 |
| 28 | 4.95 | 23.7 | 0.547 | 0.0851 | 9.1 |
| 29 | 5.06 | 23.6 | 0.528 | 0.0681 | 8.2 |
| 30 | 5.16 | 23.5 | 0.522 | 0.0648 | 9.5 |
| 31 | 5.27 | 23.5 | 0.502 | 0.0575 | 8.0 |
| 32 | 5.43 | 23.4 | 0.472 | 0.0527 | 7.5 |
| 33 | 5.64 | 23.3 | 0.690 | 0.0621 | 12.9 |
| 34 | 5.82 | 23.2 | 0.522 | 0.0689 | 7.3 |
| 35 | 5.92 | 23.1 | 0.772 | 0.0688 | 13.9 |
| 36 | 6.05 | 23.1 | 0.852 | 0.0726 | 21.9 |
| 37 | 6.18 | 23.0 | 0.695 | 0.0721 | 14.8 |
| 38 | 6.32 | 22.9 | 0.671 | 0.0756 | 11.8 |
| 39 | 6.44 | 22.8 | 0.542 | 0.0714 | 6.9 |
| 40 | 6.56 | 22.7 | 0.557 | 0.0746 | 6.6 |
| 41 | 6.67 | 22.7 | 0.452 | 0.0756 | 4.3 |
| 42 | 6.83 | 22.6 | 0.429 | 0.0810 | 4.6 |
| 43 | 6.97 | 22.5 | 0.357 | 0.0702 | 2.6 |
| 44 | 7.09 | 22.4 | 0.331 | 0.0751 | 2.0 |
| 45 | 7.20 | 22.3 | 0.447 | 0.0716 | 5.0 |
| 46 | 7.40 | 22.2 | 0.691 | 0.0760 | 12.0 |
| 47 | 7.59 | 22.1 | 0.394 | 0.0849 | 2.9 |
| 48 | 7.74 | 22.0 | 0.601 | 0.0792 | 6.8 |
| 49 | 7.90 | 21.8 | 0.348 | 0.0830 | 2.2 |
| 50 | 8.05 | 21.7 | 0.378 | 0.0882 | 2.4 |
| 51 | 8.19 | 21.6 | 0.453 | 0.0804 | 3.5 |
| 52 | 8.30 | 21.6 | 0.512 | 0.0757 | 4.8 |
| 53 | 8.41 | 21.5 | 0.397 | 0.0801 | 2.8 |
| 54 | 8.52 | 21.4 | 0.426 | 0.0867 | 3.1 |
| 55 | 8.69 | 21.3 | 0.407 | 0.1246 | 2.1 |
| 56 | 8.85 | 21.1 | 0.432 | 0.0986 | 2.7 |
| 57 | 9.01 | 21.0 | 0.497 | 0.1052 | 3.6 |
| 58 | 9.20 | 20.9 | 0.512 | 0.1139 | 3.1 |
| 59 | 9.33 | 20.8 | 0.510 | 0.1101 | 3.2 |
| 60 | 9.48 | 20.6 | 0.509 | 0.1214 | 2.9 |
| 61 | 9.69 | 20.5 | 0.646 | 0.1499 | 4.6 |
| 62 | 9.83 | 20.4 | 0.824 | 0.1359 | 6.2 |
| 63 | 9.95 | 20.3 | 0.678 | 0.1409 | 4.2 |
| 64 | 10.09 | 20.1 | 0.801 | 0.1340 | 6.1 |
| 65 | 10.28 | 20.0 | 0.851 | 0.1313 | 8.2 |
| 66 | 10.43 | 19.9 | 0.610 | 0.1245 | 4.0 |
| 67 | 10.62 | 19.7 | 0.578 | 0.1190 | 3.4 |
| 68 | 10.80 | 19.5 | 0.323 | 0.1601 | 0.8 |
| 69 | 11.12 | 19.3 | 0.467 | 0.1750 | 2.2 |
| 70 | 11.32 | 19.1 | 0.335 | 0.1969 | 1.0 |
| 71 | 11.48 | 18.9 | 0.482 | 0.1767 | 1.7 |
| 72 | 11.69 | 18.8 | 0.356 | 0.1778 | 1.1 |
| 73 | 11.92 | 18.6 | 0.381 | 0.2466 | 0.7 |
| 74 | 12.04 | 18.5 | 0.564 | 0.2275 | 2.1 |
| 75 | 12.36 | 18.2 | 0.462 | 0.2071 | 1.3 |
| 76 | 12.51 | 18.0 | 0.329 | 0.2050 | 0.8 |
| 77 | 12.67 | 17.9 | 0.387 | 0.2032 | 0.9 |
| 78 | 12.82 | 17.7 | 0.271 | 0.2316 | 0.5 |
| 79 | 12.97 | 17.6 | 0.250 | 0.2171 | 0.4 |
| 80 | 13.18 | 17.4 | 0.515 | 0.2150 | 1.4 |
| 81 | 13.30 | 17.3 | 0.543 | 0.2108 | 1.5 |
| 82 | 13.48 | 17.1 | 0.346 | 0.2403 | 0.6 |
| 83 | 13.59 | 17.1 | 0.207 | 0.2526 | 0.2 |
| 84 | 13.72 | 16.9 | 0.283 | 0.2433 | 0.4 |
| 85 | 13.87 | 16.8 | 0.344 | 0.2389 | 0.7 |
| 86 | 13.98 | 16.7 | 0.310 | 0.2330 | 0.5 |
| 87 | 14.10 | 16.6 | 0.385 | 0.2453 | 0.7 |
| 88 | 14.21 | 16.5 | 0.408 | 0.2298 | 0.8 |
| 89 | 14.33 | 16.4 | 0.513 | 0.2402 | 1.6 |
| 90 | 14.42 | 16.3 | 0.496 | 0.2311 | 1.4 |
| 91 | 14.55 | 16.2 | 0.552 | 0.2176 | 1.8 |
| 92 | 14.67 | 16.1 | 0.556 | 0.2266 | 2.0 |
| 93 | 14.87 | 15.9 | 0.261 | 0.2293 | 0.3 |
| 94 | 15.00 | 15.7 | 0.497 | 0.2321 | 1.2 |
| 95 | 15.12 | 15.6 | 0.468 | 0.2226 | 1.1 |
| 96 | 15.23 | 15.5 | 0.347 | 0.2143 | 0.6 |
| 97 | 15.35 | 15.4 | 0.474 | 0.2111 | 1.3 |
| 98 | 15.49 | 15.3 | 0.508 | 0.1974 | 1.6 |
| 99 | 15.70 | 15.1 | 0.288 | 0.2225 | 0.5 |
| 100 | 15.90 | 14.9 | 0.481 | 0.2390 | 1.0 |
| 101 | 16.05 | 14.8 | 0.343 | 0.2721 | 0.5 |
| 102 | 16.17 | 14.7 | 0.420 | 0.2724 | 0.7 |
| 103 | 16.34 | 14.5 | 0.492 | 0.2893 | 0.8 |
| 104 | 16.52 | 14.4 | 0.427 | 0.3172 | 0.6 |
| 105 | 16.65 | 14.2 | 0.374 | 0.2711 | 0.5 |
| 106 | 16.77 | 14.1 | 0.363 | 0.2661 | 0.5 |
| 107 | 16.90 | 14.0 | 0.456 | 0.2759 | 0.7 |
| 108 | 17.04 | 13.9 | 0.463 | 0.2632 | 0.7 |
| 109 | 17.25 | 13.7 | 0.490 | 0.2830 | 0.7 |
| 110 | 17.39 | 13.6 | 0.275 | 0.2827 | 0.2 |
| 111 | 17.57 | 13.4 | 0.499 | 0.3177 | 0.8 |
| 112 | 17.76 | 13.2 | 0.674 | 0.3084 | 1.4 |
| 113 | 18.31 | 12.8 | 0.315 | 0.3280 | 0.2 |
| 114 | 18.61 | 12.5 | 0.315 | 0.3168 | 0.2 |
| 115 | 18.88 | 12.3 | 0.471 | 0.3020 | 0.5 |
| 116 | 19.18 | 12.0 | 0.231 | 0.3642 | 0.1 |
| 117 | 19.35 | 11.9 | 0.386 | 0.3912 | 0.3 |
| 118 | 19.58 | 11.7 | 0.520 | 0.4665 | 0.5 |
| 119 | 19.99 | 11.3 | 0.324 | 0.3777 | 0.2 |
| 120 | 20.38 | 11.0 | 0.457 | 0.5172 | 0.3 |
| 121 | 20.72 | 10.7 | 0.498 | 0.3080 | 0.6 |
| 122 | 21.00 | 10.5 | 0.603 | 0.3191 | 0.9 |
| 123 | 21.44 | 10.1 | 0.419 | 0.3774 | 0.3 |
| 124 | 21.72 | 9.9 | 0.639 | 0.3841 | 0.7 |
| 125 | 22.29 | 9.5 | 0.822 | 0.3708 | 1.2 |
| 126 | 29.75 | 4.9 | 0.261 | 0.1372 | 0.2 |

The heat capacity comes to 2.41 MJ/(m³ K), and the last column to 4.24 W/(m K). The mean mode moves at 0.59 km/s and has a width of 0.13 THz, against a mean spacing between branches of 29.87/126 = 0.24 THz. Weighted by the particle conductivity, the median speed is 2.55 km/s, the median lifetime 19 ps and the median mean free path 52 nm.

#### The conductivity

Conductivities are in W/(m K). x, y and z are the Cartesian axes in which the conventional cell's unit vectors are a = (1.000, −0.001, 0.000), b = (−0.205, 0.979, 0.004), c = (−0.120, −0.172, 0.978).

| T (K) | xx | yy | zz | yz | xz | xy | Mean as particles | Mean between branches | Mean in total | Width ÷ frequency, capped at 100%, mean by heat capacity |
| --- | --- | --- | --- | --- | --- | --- | --- | --- | --- | --- |
| 50 | 73.769 | 39.650 | 39.731 | −2.775 | 5.325 | −0.042 | 51.032 | 0.017 | 51.050 | 0.1% |
| 100 | 29.171 | 11.608 | 11.498 | −0.806 | 1.442 | −0.065 | 17.339 | 0.087 | 17.426 | 0.3% |
| 150 | 17.864 | 6.330 | 6.216 | −0.430 | 0.741 | −0.038 | 9.950 | 0.186 | 10.136 | 0.5% |
| 200 | 12.915 | 4.321 | 4.250 | −0.291 | 0.484 | −0.025 | 6.876 | 0.286 | 7.162 | 0.8% |
| 300 | 8.587 | 2.718 | 2.726 | −0.188 | 0.284 | −0.013 | 4.240 | 0.436 | 4.677 | 1.3% |
| 400 | 6.656 | 2.056 | 2.114 | −0.148 | 0.203 | −0.007 | 3.079 | 0.530 | 3.609 | 1.7% |
| 500 | 5.553 | 1.698 | 1.789 | −0.127 | 0.159 | −0.005 | 2.425 | 0.589 | 3.014 | 2.2% |
| 600 | 4.833 | 1.475 | 1.588 | −0.114 | 0.131 | −0.003 | 2.004 | 0.628 | 2.632 | 2.7% |
| 750 | 4.115 | 1.263 | 1.399 | −0.102 | 0.104 | −0.002 | 1.592 | 0.667 | 2.259 | 3.4% |
| 900 | 3.633 | 1.129 | 1.279 | −0.093 | 0.087 | −0.001 | 1.322 | 0.691 | 2.014 | 4.0% |

At 300 K the principal values are 2.53, 2.90 and 8.60, and the terms between branches give 9% of the mean. From 300 to 600 K the mean goes as T to the power −0.83, where particles with a classical heat capacity would give −1. The value at 50 K hangs on few modes, and is the least sure.

With the heat capacity C, the mean conductivity gives the diffusivity κ/C, which sets how fast a change of temperature spreads, and the effusivity √(κC), which sets how much heat a surface takes up.

| T (K) | κ (W/(m K)) | C (MJ/(m³ K)) | Diffusivity (mm²/s) | Effusivity (W √s/(m² K)) |
| --- | --- | --- | --- | --- |
| 100 | 17.4 | 0.979 | 17.8 | 4130 |
| 300 | 4.68 | 2.41 | 1.94 | 3360 |
| 600 | 2.63 | 2.91 | 0.904 | 2770 |

#### Which phonons carry it

| Frequency (THz) | Particle conductivity at 300 K (mW/(m K)) |
| --- | --- |
| 0.00 to 1.49 | 1929.5 |
| 1.49 to 2.99 | 1527.1 |
| 2.99 to 4.48 | 455.9 |
| 4.48 to 5.98 | 100.0 |
| 5.98 to 7.47 | 96.2 |
| 7.47 to 8.96 | 33.8 |
| 8.96 to 10.46 | 42.2 |
| 10.46 to 11.95 | 14.6 |
| 11.95 to 13.45 | 8.8 |
| 13.45 to 14.94 | 11.0 |
| 14.94 to 16.43 | 9.2 |
| 16.43 to 17.93 | 5.4 |
| 17.93 to 19.42 | 2.0 |
| 19.42 to 20.92 | 1.9 |
| 20.92 to 22.41 | 2.6 |
| 22.41 to 23.90 | 0.2 |
| 23.90 to 25.40 | 0.0 |
| 25.40 to 26.89 | 0.0 |
| 26.89 to 28.39 | 0.0 |
| 28.39 to 29.88 | 0.2 |

| Mean free path up to (nm) | Share of the particle conductivity |
| --- | --- |
| 0.48 | 0.6% |
| 0.96 | 2.0% |
| 1.9 | 4.7% |
| 3.9 | 8.5% |
| 7.7 | 16.5% |
| 15 | 26.4% |
| 31 | 39.5% |
| 62 | 51.2% |
| 124 | 70.1% |
| 247 | 86.1% |

Walls a distance L apart add a rate of about v/L to each mode. This is the mean conductivity with them, taking the terms between branches as unchanged, beside that of an isotopically pure crystal.

| T (K) | Large crystal | L = 10 nm | L = 30 nm | L = 100 nm | L = 1,000 nm | No isotopes |
| --- | --- | --- | --- | --- | --- | --- |
| 100 | 17.4 | 1.55 | 3.08 | 5.71 | 12.4 | 19.0 |
| 300 | 4.68 | 1.58 | 2.27 | 3.14 | 4.34 | 4.78 |
| 600 | 2.63 | 1.41 | 1.78 | 2.16 | 2.56 | 2.66 |

#### Convergence

At 300 K, as means over directions in W/(m K):

| Run | Wave vectors | Range of the constants (Å) | As particles | Between branches | Total |
| --- | --- | --- | --- | --- | --- |
| Main | 126 | 5.09 | 4.240 | 0.436 | 4.677 |
| Coarser mesh | 40 | 5.09 | 3.814 | 0.413 | 4.227 |
| Coarser mesh and shorter range | 40 | 4.18 | 3.597 | 0.417 | 4.015 |

The runs' differences give an error bar on the mean at 300 K. Where the finer mesh gives more, what a mesh misses is taken to go as its spacing.

| Source | Arithmetic | Change (W/(m K)) |
| --- | --- | --- |
| Mesh, carried on to an endless one | (4.677 − 4.227)/(∛(126/40) − 1) | 0.966 |
| Range of the constants | 4.015 − 4.227 | −0.212 |

The root of the sum of their squares is 0.989 W/(m K).

A finite mesh misses the longest sound waves, and relaxation times treat collisions that keep the crystal momentum as if they resisted the flow. Both tend to make the value too low, and leaving out four-phonon scattering and defects makes it too high.

### The polymorph's values

| T (K) | Mean over directions (W/(m K)) | Share from coherence between branches | Spread among orderings |
| --- | --- | --- | --- |
| 100 | 14.2 | 1% | 1.1 |
| 200 | 5.96 | 4% | 0.40 |
| 300 | 3.94 | 10% | 0.25 |
| 600 | 2.26 | 26% | 0.12 |
| 900 | 1.76 | 37% | 0.084 |

At 300 K the mean is 3.9 ± 2.1 W/(m K). That bar is the mean's alone, and covers the mesh and the range of the third-order constants, but those constants weren't tested against DFT for ordering F2-1 or ordering F2-5. It doesn't cover the harmonic supercell's size, four-phonon scattering, the shift of frequencies with temperature or defects, which may matter more.

At 300 K ordering F2-1 conducts 7.10, 2.48 and 2.28 W/(m K) along its conventional axes a, b and c. Half of its particle part comes from mean free paths under 41 nm, and grains of 30 nm would bring the average over the orderings down to 2.02 W/(m K).

The error bar is the weighted mean of the orderings' own, which are 2.249 for ordering F2-1 and 0.989 for ordering F2-5. In ordering F2-1 a coarser mesh changes the value at 300 K by −27%, so it isn't converged to better than that. This is the lattice's part alone. If it is a metal, as in the DFT that relaxed it, the electrons carry heat too and scatter the phonons, and both are left out. The potential has no spins, so magnetic order, its heat capacity and its coupling to the lattice are left out. No separate long-range electric term is added to the phonons, so the splitting of longitudinal from transverse optical modes is missing at Γ and rough near it. The values are for a perfect crystal, and assume that the phase survives at each temperature.



## Powder patterns and thermal motion of polymorph F2

DFT here is VASP in r²SCAN+rVV10.

The phonons here are calculated in the learned interatomic potential that was used for the structure search.

A powder pattern is how a laboratory would recognise the phase. The lines' places follow from the cell by Bragg's law, λ = 2d sin θ, and their strengths from the structure factor F = Σ f·exp(−2π² g·U·g)·exp(2πi g·r), summed over the atoms. Here g is the reciprocal vector of length 1/d, r an atom's place, U its tensor of mean square displacements, and f its scattering strength. For X-rays f starts at the atomic number and falls with sin θ/λ, and for neutrons it's a fixed length, which doesn't grow with the atomic number. Both come from standard tables for neutral, natural atoms. The wavelength is set to λ = 1.5406 Å (copper Kα₁) throughout.

Polymorph F2 is an ensemble of orderings. Patterns were simulated for ordering F2-1 (P1, 42 atoms) and ordering F2-5 (P1, 42 atoms), which stand for 88% and 10% of its weight at 300 K, each for itself and for any uncalculated orderings that are assigned to it. The drawn pattern is their sum with those weights. Each is a periodic ordering, so disorder within a crystal isn't included.

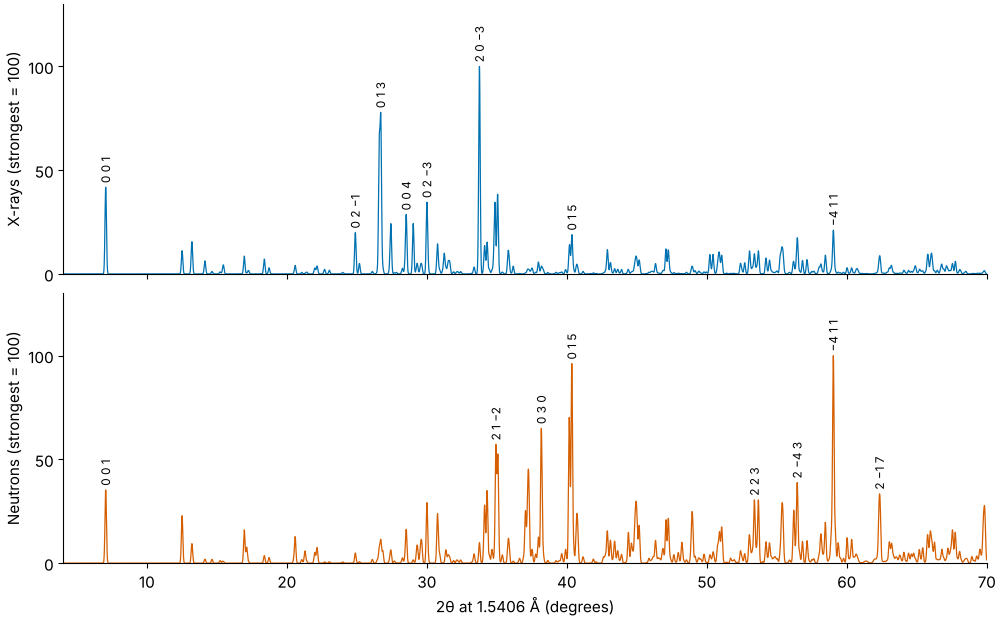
The calculated powder pattern of ordering F2-1 and ordering F2-5, added by their weights as separate crystallites, for X-rays (top) and neutrons (bottom). Lines are given a full width of 0.12°, and some strong peaks are labelled, in the conventional cell of ordering F2-1, by the reflection that adds the most at their top.

### Ordering F2-1

DFT's static cell, in P1, has a = 6.235, b = 7.329 and c = 12.776 Å, with α = 98.8°, β = 97.0° and γ = 102.1°. The thermal strain comes from the learned potential's phonons in twelve strained cells. To first order it is the elastic compliance times Σ E·γ/V, where E is a mode's energy with its zero-point part, γ its Grüneisen tensor and V the volume. At 300 K that gives 0.30%, 0.23% and 0.29% along a, b and c. The cell then has a = 6.254, b = 7.346 and c = 12.812 Å, with α = 98.7°, β = 96.9° and γ = 102.0°, which is 0.9% larger in volume. The fractional coordinates are left as DFT's.

#### Thermal motion

An atom of mass m has U = Σ E·e·e*/(m·ω²), averaged over the mesh's wave vectors and summed over the branches, where E is a mode's energy with its zero-point part and e the atom's part of its eigenvector. These come from the learned potential's harmonic phonons, on a mesh of 10×8×4. A finite mesh misses a little of the longest waves' motion. At 300 K the distinct sites have the following, in Å², with B = 8π²U for the mean.

| Element and Wyckoff letter | x | y | z | Least U | Middle | Greatest | Mean U | B |
| --- | --- | --- | --- | --- | --- | --- | --- | --- |
| O a | 0.1895 | 0.5230 | 0.2121 | 0.0045 | 0.0055 | 0.0076 | 0.0059 | 0.46 |
| O a | 0.4184 | 0.8694 | 0.7969 | 0.0050 | 0.0054 | 0.0056 | 0.0053 | 0.42 |
| O a | 0.7966 | 0.5060 | 0.6593 | 0.0046 | 0.0046 | 0.0079 | 0.0057 | 0.45 |
| O a | 0.2142 | 0.4452 | 0.3937 | 0.0050 | 0.0055 | 0.0076 | 0.0061 | 0.48 |
| O a | 0.7046 | 0.8552 | 0.9656 | 0.0047 | 0.0049 | 0.0066 | 0.0054 | 0.42 |
| O a | 0.3876 | 0.5374 | 0.0213 | 0.0040 | 0.0047 | 0.0094 | 0.0060 | 0.48 |
| O a | 0.0294 | 0.1937 | 0.9421 | 0.0044 | 0.0046 | 0.0088 | 0.0059 | 0.47 |
| O a | 0.7397 | 0.1829 | 0.7429 | 0.0041 | 0.0044 | 0.0085 | 0.0057 | 0.45 |
| O a | 0.8551 | 0.2547 | 0.1353 | 0.0049 | 0.0058 | 0.0069 | 0.0058 | 0.46 |
| O a | 0.4458 | 0.1779 | 0.5380 | 0.0041 | 0.0048 | 0.0095 | 0.0061 | 0.49 |
| O a | 0.8654 | 0.1706 | 0.3264 | 0.0047 | 0.0057 | 0.0077 | 0.0060 | 0.48 |
| O a | 0.1111 | 0.5369 | 0.8318 | 0.0042 | 0.0043 | 0.0090 | 0.0058 | 0.46 |
| O a | 0.6858 | 0.5256 | 0.2252 | 0.0045 | 0.0053 | 0.0082 | 0.0060 | 0.47 |
| O a | 0.9222 | 0.8745 | 0.7967 | 0.0046 | 0.0049 | 0.0053 | 0.0049 | 0.39 |
| O a | 0.2865 | 0.4815 | 0.6366 | 0.0046 | 0.0049 | 0.0089 | 0.0061 | 0.49 |
| O a | 0.2081 | 0.8579 | 0.9739 | 0.0047 | 0.0049 | 0.0057 | 0.0051 | 0.40 |
| O a | 0.9030 | 0.5394 | 0.0280 | 0.0039 | 0.0044 | 0.0096 | 0.0060 | 0.47 |
| O a | 0.5433 | 0.1892 | 0.9380 | 0.0042 | 0.0043 | 0.0100 | 0.0062 | 0.49 |
| O a | 0.2345 | 0.1821 | 0.7366 | 0.0040 | 0.0043 | 0.0084 | 0.0055 | 0.44 |
| O a | 0.3463 | 0.2483 | 0.1318 | 0.0048 | 0.0057 | 0.0066 | 0.0057 | 0.45 |
| O a | 0.9253 | 0.1813 | 0.5370 | 0.0041 | 0.0048 | 0.0099 | 0.0062 | 0.49 |
| O a | 0.3941 | 0.1688 | 0.3258 | 0.0048 | 0.0057 | 0.0068 | 0.0057 | 0.45 |
| O a | 0.5867 | 0.5248 | 0.8346 | 0.0042 | 0.0044 | 0.0100 | 0.0062 | 0.49 |
| O a | 0.5842 | 0.8910 | 0.4037 | 0.0068 | 0.0115 | 0.0196 | 0.0127 | 1.00 |
| Cl a | 0.0729 | 0.8400 | 0.3829 | 0.0065 | 0.0126 | 0.0150 | 0.0113 | 0.90 |
| Cl a | 0.7268 | 0.4957 | 0.4366 | 0.0050 | 0.0074 | 0.0105 | 0.0076 | 0.60 |
| V a | 0.6428 | 0.1168 | 0.4296 | 0.0035 | 0.0043 | 0.0060 | 0.0046 | 0.36 |
| V a | 0.7315 | 0.0443 | 0.8660 | 0.0031 | 0.0040 | 0.0044 | 0.0038 | 0.30 |
| V a | 0.9458 | 0.4348 | 0.2879 | 0.0038 | 0.0042 | 0.0076 | 0.0052 | 0.41 |
| V a | 0.4006 | 0.6808 | 0.9082 | 0.0030 | 0.0039 | 0.0043 | 0.0037 | 0.29 |
| V a | 0.1203 | 0.3897 | 0.0676 | 0.0036 | 0.0039 | 0.0049 | 0.0041 | 0.32 |
| V a | 0.4193 | 0.4263 | 0.2847 | 0.0037 | 0.0041 | 0.0065 | 0.0048 | 0.38 |
| Sn a | 0.8969 | 0.6742 | 0.9017 | 0.0029 | 0.0034 | 0.0045 | 0.0036 | 0.28 |
| Sn a | 0.2857 | 0.9621 | 0.1636 | 0.0071 | 0.0075 | 0.0108 | 0.0085 | 0.67 |
| Sn a | 0.0117 | 0.3401 | 0.6911 | 0.0027 | 0.0036 | 0.0044 | 0.0036 | 0.28 |
| Sn a | 0.6196 | 0.3937 | 0.0694 | 0.0031 | 0.0034 | 0.0047 | 0.0037 | 0.30 |
| Sn a | 0.3532 | 0.7713 | 0.6207 | 0.0059 | 0.0077 | 0.0079 | 0.0072 | 0.57 |
| Sn a | 0.7892 | 0.9722 | 0.1669 | 0.0069 | 0.0075 | 0.0114 | 0.0086 | 0.68 |
| Sn a | 0.1634 | 0.1869 | 0.4380 | 0.0034 | 0.0037 | 0.0063 | 0.0045 | 0.35 |
| Sn a | 0.5165 | 0.3382 | 0.6920 | 0.0027 | 0.0036 | 0.0044 | 0.0035 | 0.28 |
| Sn a | 0.2329 | 0.0508 | 0.8678 | 0.0029 | 0.0035 | 0.0044 | 0.0036 | 0.29 |
| Sn a | 0.8544 | 0.7830 | 0.6192 | 0.0058 | 0.0063 | 0.0083 | 0.0068 | 0.54 |

| T (K) | Mean U of O | Mean U of Cl | Mean U of V | Mean U of Sn |
| --- | --- | --- | --- | --- |
| 0 | 0.0029 | 0.0029 | 0.0014 | 0.0011 |
| 100 | 0.0034 | 0.0040 | 0.0020 | 0.0021 |
| 200 | 0.0046 | 0.0066 | 0.0031 | 0.0037 |
| 300 | 0.0061 | 0.0095 | 0.0044 | 0.0053 |
| 400 | 0.0077 | 0.0124 | 0.0057 | 0.0071 |
| 600 | 0.0110 | 0.0184 | 0.0084 | 0.0105 |
| 900 | 0.0162 | 0.0275 | 0.0125 | 0.0157 |

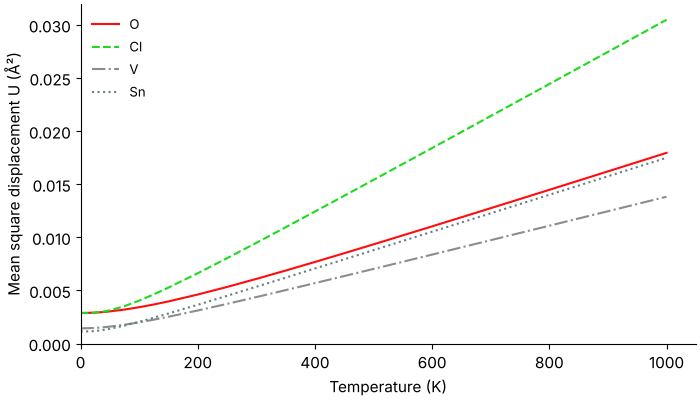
The harmonic mean square displacement along one direction in ordering F2-1, averaged over directions and over each element's atoms. What remains at 0 K is zero-point motion.

#### The strongest X-ray line, worked through

For 0 1 3, d = 3.3343 Å, so 2θ = 26.71° and sin θ/λ = 0.1500 per Å. Each element's sum is over its atoms in the calculated cell of 42, and holds their phases and thermal factors.

| Element | f (electrons) | Sum, real part | Imaginary part |
| --- | --- | --- | --- |
| O | 6.47 | 0.606 | 0.839 |
| Cl | 13.60 | 1.315 | −1.001 |
| V | 18.66 | −3.580 | 1.708 |
| Sn | 43.31 | −7.966 | −0.754 |

Adding f times each sum gives |F| = 390.1 electrons. The line's strength is |F|² times the number of equivalent reflections, 2, times the Lorentz and polarisation factor (1 + cos²2θ)/(sin²θ·cos θ) = 34.6. Neutrons have the same form without the factor 1 + cos²2θ.

#### Lines

From 2θ = 3.1° to 70°, 311 distinct reflections reach 1% of the strongest for X-rays or for neutrons. These are the 150 strongest. Reflections that overlap are listed apart.

| h k l | d (Å) | 2θ (°) | Equivalents | X-ray F (electrons) | X-ray strength (strongest = 100) | Neutron F (fm) | Neutron strength (strongest = 100) |
| --- | --- | --- | --- | --- | --- | --- | --- |
| 0 0 1 | 12.5056 | 7.06 | 2 | 75.2 | 56.2 | 16.0 | 33.7 |
| 0 1 0 | 7.0662 | 12.52 | 2 | 71.0 | 15.8 | 22.8 | 21.9 |
| 0 1 −1 | 6.6967 | 13.21 | 2 | 82.7 | 19.2 | 14.2 | 7.7 |
| 0 0 2 | 6.2528 | 14.15 | 2 | 59.6 | 8.7 | 7.5 | 1.9 |
| 0 1 1 | 5.7217 | 15.47 | 2 | 50.4 | 5.2 | 4.0 | 0.4 |
| 1 −1 0 | 5.2239 | 16.96 | 2 | 85.7 | 12.4 | 26.5 | 16.3 |
| 0 1 −2 | 5.1738 | 17.12 | 2 | 14.0 | 0.3 | 17.6 | 7.1 |
| −1 1 1 | 4.8230 | 18.38 | 2 | 65.0 | 6.1 | 10.6 | 2.2 |
| 1 −1 1 | 4.8175 | 18.40 | 2 | 55.7 | 4.4 | 8.4 | 1.4 |
| 0 1 2 | 4.3092 | 20.59 | 2 | 72.7 | 6.0 | 28.7 | 13.1 |
| 0 0 3 | 4.1685 | 21.30 | 2 | 15.2 | 0.2 | 19.7 | 5.8 |
| 1 0 2 | 4.0382 | 21.99 | 2 | 64.8 | 4.1 | 19.3 | 5.2 |
| 1 −1 2 | 4.0058 | 22.17 | 2 | 57.6 | 3.2 | 17.7 | 4.3 |
| 0 2 −1 | 3.5747 | 24.89 | 2 | 188.1 | 27.0 | 20.7 | 4.7 |
| 0 2 0 | 3.5331 | 25.19 | 2 | 92.5 | 6.4 | 7.5 | 0.6 |
| 0 2 −2 | 3.3484 | 26.60 | 2 | 335.2 | 74.5 | 24.3 | 5.7 |
| 0 1 3 | 3.3343 | 26.71 | 2 | 390.1 | 100.0 | 33.6 | 10.9 |
| 1 1 −3 | 3.3172 | 26.85 | 2 | 78.9 | 4.0 | 24.7 | 5.8 |
| 0 2 1 | 3.2487 | 27.43 | 2 | 232.6 | 33.6 | 25.0 | 5.7 |
| 0 0 4 | 3.1264 | 28.53 | 2 | 268.2 | 41.1 | 44.1 | 16.5 |
| 0 1 −4 | 3.0738 | 29.03 | 2 | 242.5 | 32.4 | 13.1 | 1.4 |
| 2 0 −1 | 3.0477 | 29.28 | 2 | 84.4 | 3.9 | 23.3 | 4.4 |
| 2 −1 0 | 3.0420 | 29.34 | 2 | 87.1 | 4.1 | 25.2 | 5.1 |
| 2 0 0 | 3.0205 | 29.55 | 2 | 95.4 | 4.8 | 30.2 | 7.2 |
| −2 1 1 | 3.0119 | 29.64 | 2 | 97.4 | 5.0 | 32.6 | 8.4 |
| 0 2 −3 | 2.9759 | 30.00 | 2 | 307.5 | 48.5 | 61.6 | 29.3 |
| 2 0 −2 | 2.9050 | 30.75 | 2 | 144.1 | 10.1 | 41.4 | 12.6 |
| 2 −1 1 | 2.9028 | 30.78 | 2 | 145.2 | 10.2 | 38.8 | 11.1 |
| −1 2 2 | 2.8907 | 30.91 | 2 | 75.6 | 2.8 | 24.9 | 4.5 |
| 0 2 2 | 2.8608 | 31.24 | 2 | 174.1 | 14.3 | 3.9 | 0.1 |
| 1 2 −1 | 2.8506 | 31.35 | 2 | 88.1 | 3.6 | 29.5 | 6.2 |
| 2 0 1 | 2.8358 | 31.52 | 2 | 127.6 | 7.5 | 22.0 | 3.4 |
| −2 1 2 | 2.8262 | 31.63 | 2 | 127.9 | 7.5 | 18.7 | 2.4 |
| 2 −1 2 | 2.6529 | 33.76 | 2 | 411.9 | 67.5 | 26.2 | 4.3 |
| 2 0 −3 | 2.6526 | 33.76 | 2 | 416.6 | 69.0 | 29.2 | 5.3 |
| 2 1 −1 | 2.6249 | 34.13 | 2 | 222.2 | 19.2 | 67.7 | 27.8 |
| 2 −2 0 | 2.6120 | 34.30 | 2 | 226.3 | 19.7 | 70.3 | 29.7 |
| 0 2 −4 | 2.5869 | 34.65 | 2 | 61.6 | 1.4 | 31.8 | 6.0 |
| 2 1 0 | 2.5717 | 34.86 | 2 | 362.3 | 48.7 | 11.4 | 0.8 |
| 2 1 −2 | 2.5662 | 34.94 | 2 | 43.1 | 0.7 | 75.4 | 33.1 |
| 2 0 2 | 2.5660 | 34.94 | 2 | 90.6 | 3.0 | 60.7 | 21.4 |
| −2 2 1 | 2.5576 | 35.06 | 2 | 361.9 | 48.0 | 11.8 | 0.8 |
| −2 1 3 | 2.5570 | 35.07 | 2 | 82.9 | 2.5 | 57.6 | 19.2 |
| 2 −2 1 | 2.5560 | 35.08 | 2 | 38.7 | 0.5 | 73.2 | 30.9 |
| −1 2 3 | 2.5342 | 35.39 | 2 | 60.8 | 1.3 | 27.2 | 4.2 |
| 0 1 −5 | 2.5058 | 35.81 | 2 | 182.6 | 11.7 | 37.8 | 7.9 |
| 0 0 5 | 2.5011 | 35.88 | 2 | 142.8 | 7.1 | 34.8 | 6.7 |
| 0 2 3 | 2.4814 | 36.17 | 2 | 127.0 | 5.5 | 13.8 | 1.0 |
| 2 1 1 | 2.4248 | 37.04 | 2 | 47.0 | 0.7 | 70.4 | 25.9 |
| 2 1 −3 | 2.4158 | 37.19 | 2 | 88.3 | 2.5 | 57.6 | 17.2 |
| −2 2 2 | 2.4115 | 37.26 | 2 | 40.3 | 0.5 | 71.9 | 26.8 |
| 2 −2 2 | 2.4088 | 37.30 | 2 | 81.8 | 2.1 | 55.0 | 15.6 |
| 0 3 −1 | 2.3954 | 37.52 | 2 | 104.6 | 3.5 | 34.7 | 6.1 |
| 1 1 −5 | 2.3797 | 37.77 | 2 | 60.2 | 1.1 | 29.7 | 4.4 |
| 2 −1 3 | 2.3684 | 37.96 | 2 | 117.8 | 4.3 | 34.8 | 6.0 |
| 2 0 −4 | 2.3667 | 37.99 | 2 | 112.6 | 3.9 | 35.9 | 6.4 |
| 0 3 0 | 2.3554 | 38.18 | 2 | 120.9 | 4.4 | 110.4 | 60.3 |
| 0 3 −2 | 2.3500 | 38.27 | 2 | 96.8 | 2.8 | 34.6 | 5.9 |
| 1 1 4 | 2.2721 | 39.64 | 2 | 58.2 | 0.9 | 30.9 | 4.4 |
| −1 1 5 | 2.2573 | 39.91 | 2 | 100.9 | 2.8 | 36.1 | 5.9 |
| 0 2 −5 | 2.2432 | 40.17 | 2 | 15.0 | 0.1 | 107.5 | 52.1 |
| 0 3 1 | 2.2416 | 40.20 | 2 | 258.7 | 18.1 | 46.5 | 9.7 |
| 0 1 5 | 2.2333 | 40.35 | 2 | 267.0 | 19.2 | 141.4 | 89.5 |
| 0 3 −3 | 2.2322 | 40.37 | 2 | 180.0 | 8.7 | 48.5 | 10.5 |
| 2 1 2 | 2.2265 | 40.48 | 2 | 88.5 | 2.1 | 36.9 | 6.1 |
| 2 1 −4 | 2.2160 | 40.68 | 2 | 111.6 | 3.3 | 47.4 | 9.9 |
| −2 2 3 | 2.2149 | 40.70 | 2 | 83.1 | 1.8 | 40.0 | 7.1 |
| 2 −2 3 | 2.2118 | 40.76 | 2 | 98.6 | 2.6 | 51.0 | 11.5 |
| 2 2 −2 | 2.1070 | 42.89 | 2 | 173.6 | 7.1 | 41.8 | 7.0 |
| 0 1 −6 | 2.1059 | 42.91 | 2 | 184.2 | 7.9 | 26.6 | 2.9 |
| 2 −3 1 | 2.0965 | 43.11 | 2 | 173.0 | 6.9 | 41.2 | 6.7 |
| 0 3 2 | 2.0826 | 43.42 | 2 | 126.0 | 3.6 | 50.5 | 10.0 |
| 2 2 −3 | 2.0385 | 44.40 | 2 | 74.0 | 1.2 | 51.1 | 9.9 |
| 2 −3 2 | 2.0300 | 44.60 | 2 | 68.3 | 1.0 | 49.0 | 9.0 |
| 2 0 4 | 2.0191 | 44.85 | 2 | 160.8 | 5.5 | 62.6 | 14.5 |
| 2 1 3 | 2.0155 | 44.94 | 2 | 192.0 | 7.8 | 72.0 | 19.2 |
| −2 1 5 | 2.0129 | 45.00 | 2 | 153.4 | 5.0 | 59.2 | 12.9 |
| −2 2 4 | 2.0060 | 45.16 | 2 | 190.3 | 7.6 | 69.0 | 17.5 |
| 0 2 −6 | 1.9581 | 46.33 | 2 | 185.1 | 6.7 | 54.3 | 10.4 |
| 2 2 −4 | 1.9288 | 47.08 | 2 | 288.9 | 15.9 | 75.4 | 19.4 |
| 2 −3 3 | 1.9223 | 47.25 | 2 | 297.9 | 16.7 | 80.8 | 22.2 |
| 0 2 5 | 1.8858 | 48.22 | 2 | 22.6 | 0.1 | 55.4 | 10.1 |
| 2 −1 5 | 1.8601 | 48.93 | 2 | 129.2 | 2.9 | 67.4 | 14.6 |
| 2 0 −6 | 1.8578 | 48.99 | 2 | 131.8 | 3.0 | 68.1 | 14.8 |
| 2 1 4 | 1.8155 | 50.21 | 2 | 277.5 | 12.6 | 33.6 | 3.5 |
| −2 2 5 | 1.8079 | 50.44 | 2 | 283.3 | 13.0 | 38.0 | 4.4 |
| 2 2 −5 | 1.7968 | 50.77 | 2 | 140.7 | 3.2 | 47.0 | 6.6 |
| 0 4 −1 | 1.7951 | 50.82 | 2 | 205.2 | 6.7 | 16.4 | 0.8 |
| 2 0 5 | 1.7926 | 50.90 | 2 | 217.4 | 7.5 | 47.9 | 6.9 |
| 2 −3 4 | 1.7922 | 50.91 | 2 | 140.1 | 3.1 | 48.3 | 7.0 |
| −2 1 6 | 1.7876 | 51.05 | 2 | 214.3 | 7.3 | 43.7 | 5.7 |
| 0 4 −2 | 1.7873 | 51.06 | 2 | 115.5 | 2.1 | 53.7 | 8.6 |
| 0 4 −3 | 1.7447 | 52.40 | 2 | 218.7 | 7.1 | 45.4 | 5.9 |
| 0 3 4 | 1.7354 | 52.70 | 2 | 227.6 | 7.6 | 40.1 | 4.5 |
| 0 2 −7 | 1.7259 | 53.01 | 2 | 178.0 | 4.6 | 48.3 | 6.5 |
| 0 3 −6 | 1.7246 | 53.06 | 2 | 280.8 | 11.4 | 48.0 | 6.5 |
| 2 2 3 | 1.7145 | 53.40 | 2 | 245.9 | 8.6 | 90.0 | 22.5 |
| 2 3 −1 | 1.7143 | 53.40 | 2 | 186.6 | 5.0 | 50.9 | 7.2 |
| −2 3 4 | 1.7061 | 53.68 | 2 | 242.1 | 8.3 | 89.7 | 22.1 |
| 2 −4 0 | 1.7056 | 53.70 | 2 | 180.1 | 4.6 | 45.6 | 5.7 |
| 2 3 −3 | 1.6904 | 54.22 | 2 | 264.0 | 9.6 | 56.9 | 8.8 |
| 2 −4 2 | 1.6830 | 54.48 | 2 | 264.6 | 9.5 | 59.4 | 9.5 |
| 0 1 7 | 1.6616 | 55.24 | 2 | 284.1 | 10.7 | 34.7 | 3.2 |
| 2 2 −6 | 1.6586 | 55.35 | 2 | 213.2 | 6.0 | 41.1 | 4.4 |
| 2 −1 6 | 1.6584 | 55.35 | 2 | 240.9 | 7.6 | 78.0 | 15.9 |
| 2 0 −7 | 1.6563 | 55.43 | 2 | 248.2 | 8.1 | 81.9 | 17.5 |
| 2 −3 5 | 1.6555 | 55.46 | 2 | 208.3 | 5.7 | 37.1 | 3.6 |
| 2 3 −4 | 1.6351 | 56.21 | 2 | 205.8 | 5.4 | 91.9 | 21.6 |
| 2 −4 3 | 1.6289 | 56.44 | 2 | 206.3 | 5.4 | 91.9 | 21.4 |
| 2 1 −7 | 1.6281 | 56.47 | 2 | 264.7 | 8.8 | 58.7 | 8.7 |
| 2 −2 6 | 1.6279 | 56.48 | 2 | 269.5 | 9.1 | 58.8 | 8.8 |
| 2 3 1 | 1.6186 | 56.84 | 2 | 273.3 | 9.2 | 60.1 | 9.1 |
| −2 4 2 | 1.6103 | 57.16 | 2 | 277.2 | 9.4 | 64.3 | 10.3 |
| 0 1 −8 | 1.5886 | 58.01 | 2 | 192.2 | 4.4 | 38.3 | 3.6 |
| 0 4 −5 | 1.5855 | 58.14 | 2 | 219.7 | 5.7 | 72.1 | 12.6 |
| 0 3 5 | 1.5773 | 58.47 | 2 | 331.4 | 12.8 | 85.6 | 17.6 |
| 0 3 −7 | 1.5675 | 58.87 | 2 | 93.9 | 1.0 | 57.2 | 7.8 |
| −4 1 1 | 1.5634 | 59.04 | 2 | 504.8 | 29.0 | 205.6 | 100.0 |
| 2 3 −5 | 1.5601 | 59.17 | 2 | 106.5 | 1.3 | 67.6 | 10.8 |
| 2 −4 4 | 1.5552 | 59.38 | 2 | 105.2 | 1.2 | 64.8 | 9.9 |
| 2 3 2 | 1.5401 | 60.02 | 2 | 201.0 | 4.4 | 74.6 | 12.8 |
| −2 4 3 | 1.5326 | 60.35 | 2 | 195.2 | 4.1 | 70.6 | 11.4 |
| 2 −1 7 | 1.4892 | 62.30 | 2 | 241.0 | 5.9 | 91.2 | 18.2 |
| 0 4 −6 | 1.4880 | 62.35 | 2 | 218.3 | 4.8 | 54.0 | 6.4 |
| 2 0 −8 | 1.4873 | 62.39 | 2 | 240.7 | 5.8 | 92.8 | 18.8 |
| 2 3 −6 | 1.4737 | 63.03 | 2 | 170.9 | 2.9 | 56.3 | 6.8 |
| 2 −4 5 | 1.4698 | 63.21 | 2 | 166.1 | 2.7 | 55.2 | 6.5 |
| 2 3 3 | 1.4521 | 64.08 | 2 | 151.5 | 2.2 | 46.9 | 4.6 |
| −2 4 4 | 1.4454 | 64.41 | 2 | 151.2 | 2.1 | 45.4 | 4.3 |
| −2 1 8 | 1.4381 | 64.77 | 2 | 133.0 | 1.6 | 46.2 | 4.4 |
| 0 4 4 | 1.4304 | 65.16 | 2 | 113.7 | 1.2 | 46.1 | 4.4 |
| 2 4 −2 | 1.4253 | 65.43 | 2 | 138.7 | 1.7 | 58.9 | 7.1 |
| 2 −5 1 | 1.4191 | 65.75 | 2 | 141.5 | 1.8 | 58.3 | 6.9 |
| 4 1 −3 | 1.4189 | 65.76 | 2 | 237.7 | 5.1 | 23.2 | 1.1 |
| 4 0 2 | 1.4179 | 65.81 | 2 | 282.3 | 7.1 | 37.4 | 2.8 |
| 2 4 −3 | 1.4151 | 65.96 | 2 | 150.6 | 2.0 | 72.1 | 10.4 |
| 4 −3 1 | 1.4143 | 66.00 | 2 | 236.8 | 5.0 | 25.2 | 1.3 |
| −4 2 4 | 1.4131 | 66.07 | 2 | 275.0 | 6.7 | 32.1 | 2.1 |
| 2 −5 2 | 1.4093 | 66.26 | 2 | 149.5 | 2.0 | 71.4 | 10.2 |
| 4 −1 3 | 1.3995 | 66.79 | 2 | 191.6 | 3.2 | 46.8 | 4.3 |
| 2 4 0 | 1.3917 | 67.22 | 2 | 169.0 | 2.4 | 59.1 | 6.8 |
| 4 1 −4 | 1.3859 | 67.54 | 2 | 219.9 | 4.1 | 58.6 | 6.7 |
| −2 5 1 | 1.3853 | 67.57 | 2 | 165.8 | 2.3 | 56.6 | 6.2 |
| 4 −3 2 | 1.3821 | 67.74 | 2 | 216.7 | 4.0 | 54.4 | 5.7 |
| −1 2 8 | 1.3765 | 68.06 | 2 | 103.6 | 0.9 | 49.2 | 4.7 |
| 2 4 1 | 1.3514 | 69.50 | 2 | 64.1 | 0.3 | 55.4 | 5.8 |
| 2 −1 8 | 1.3471 | 69.76 | 2 | 91.1 | 0.7 | 93.0 | 16.1 |
| 2 1 7 | 1.3462 | 69.81 | 2 | 85.3 | 0.6 | 47.4 | 4.2 |
| 2 0 −9 | 1.3454 | 69.85 | 2 | 88.1 | 0.6 | 89.7 | 15.0 |
| −2 5 2 | 1.3453 | 69.86 | 2 | 62.5 | 0.3 | 58.5 | 6.4 |

### Ordering F2-5

DFT's static cell, in P1, has a = 6.245, b = 7.316 and c = 12.803 Å, with α = 98.4°, β = 96.9° and γ = 101.9°. The thermal strain comes from the learned potential's phonons in twelve strained cells. To first order it is the elastic compliance times Σ E·γ/V, where E is a mode's energy with its zero-point part, γ its Grüneisen tensor and V the volume. At 300 K that gives 0.29%, 0.29% and 0.27% along a, b and c. The cell then has a = 6.263, b = 7.337 and c = 12.837 Å, with α = 98.4°, β = 97.0° and γ = 101.9°, which is 0.8% larger in volume. The fractional coordinates are left as DFT's.

#### Thermal motion

An atom of mass m has U = Σ E·e·e*/(m·ω²), averaged over the mesh's wave vectors and summed over the branches, where E is a mode's energy with its zero-point part and e the atom's part of its eigenvector. These come from the learned potential's harmonic phonons, on a mesh of 10×8×4. A finite mesh misses a little of the longest waves' motion. At 300 K the distinct sites have the following, in Å², with B = 8π²U for the mean.

| Element and Wyckoff letter | x | y | z | Least U | Middle | Greatest | Mean U | B |
| --- | --- | --- | --- | --- | --- | --- | --- | --- |
| O a | 0.1830 | 0.5198 | 0.2078 | 0.0047 | 0.0055 | 0.0074 | 0.0059 | 0.46 |
| O a | 0.4219 | 0.8753 | 0.7944 | 0.0048 | 0.0055 | 0.0056 | 0.0053 | 0.42 |
| O a | 0.7925 | 0.5044 | 0.6585 | 0.0045 | 0.0047 | 0.0080 | 0.0057 | 0.45 |
| O a | 0.2117 | 0.4460 | 0.3915 | 0.0051 | 0.0053 | 0.0076 | 0.0060 | 0.48 |
| O a | 0.7120 | 0.8618 | 0.9683 | 0.0044 | 0.0050 | 0.0057 | 0.0050 | 0.40 |
| O a | 0.3851 | 0.5334 | 0.0245 | 0.0039 | 0.0045 | 0.0090 | 0.0058 | 0.46 |
| O a | 0.0361 | 0.1973 | 0.9426 | 0.0047 | 0.0067 | 0.0080 | 0.0065 | 0.51 |
| O a | 0.7395 | 0.1850 | 0.7420 | 0.0040 | 0.0043 | 0.0087 | 0.0057 | 0.45 |
| O a | 0.8544 | 0.2488 | 0.1334 | 0.0047 | 0.0052 | 0.0070 | 0.0056 | 0.44 |
| O a | 0.4432 | 0.1790 | 0.5376 | 0.0041 | 0.0048 | 0.0096 | 0.0062 | 0.49 |
| O a | 0.8643 | 0.1718 | 0.3271 | 0.0047 | 0.0056 | 0.0076 | 0.0059 | 0.47 |
| O a | 0.0991 | 0.5322 | 0.8306 | 0.0040 | 0.0042 | 0.0092 | 0.0058 | 0.46 |
| O a | 0.6845 | 0.5216 | 0.2213 | 0.0046 | 0.0049 | 0.0081 | 0.0059 | 0.46 |
| O a | 0.9240 | 0.8815 | 0.7999 | 0.0046 | 0.0051 | 0.0053 | 0.0050 | 0.40 |
| O a | 0.2873 | 0.4867 | 0.6401 | 0.0045 | 0.0049 | 0.0098 | 0.0064 | 0.50 |
| O a | 0.2094 | 0.8640 | 0.9681 | 0.0044 | 0.0049 | 0.0057 | 0.0050 | 0.40 |
| O a | 0.8992 | 0.5329 | 0.0240 | 0.0039 | 0.0045 | 0.0091 | 0.0058 | 0.46 |
| O a | 0.5323 | 0.1821 | 0.9351 | 0.0044 | 0.0045 | 0.0090 | 0.0060 | 0.47 |
| O a | 0.2350 | 0.1865 | 0.7415 | 0.0041 | 0.0043 | 0.0087 | 0.0057 | 0.45 |
| O a | 0.3442 | 0.2464 | 0.1319 | 0.0047 | 0.0052 | 0.0066 | 0.0055 | 0.43 |
| O a | 0.9266 | 0.1835 | 0.5367 | 0.0040 | 0.0048 | 0.0100 | 0.0063 | 0.50 |
| O a | 0.3946 | 0.1697 | 0.3262 | 0.0047 | 0.0055 | 0.0068 | 0.0057 | 0.45 |
| O a | 0.5919 | 0.5266 | 0.8339 | 0.0040 | 0.0043 | 0.0093 | 0.0059 | 0.46 |
| O a | 0.5858 | 0.8948 | 0.4048 | 0.0069 | 0.0115 | 0.0198 | 0.0127 | 1.01 |
| Cl a | 0.0745 | 0.8417 | 0.3838 | 0.0065 | 0.0128 | 0.0141 | 0.0112 | 0.88 |
| Cl a | 0.7243 | 0.4995 | 0.4346 | 0.0052 | 0.0074 | 0.0100 | 0.0075 | 0.59 |
| V a | 0.6436 | 0.1204 | 0.4302 | 0.0035 | 0.0042 | 0.0061 | 0.0046 | 0.37 |
| V a | 0.7346 | 0.0554 | 0.8661 | 0.0035 | 0.0038 | 0.0045 | 0.0039 | 0.31 |
| V a | 0.9430 | 0.4333 | 0.2853 | 0.0038 | 0.0042 | 0.0075 | 0.0051 | 0.41 |
| V a | 0.2328 | 0.0566 | 0.8660 | 0.0035 | 0.0037 | 0.0046 | 0.0040 | 0.31 |
| V a | 0.1156 | 0.3782 | 0.0643 | 0.0038 | 0.0038 | 0.0047 | 0.0041 | 0.32 |
| V a | 0.4169 | 0.4280 | 0.2827 | 0.0037 | 0.0041 | 0.0064 | 0.0047 | 0.37 |
| Sn a | 0.9012 | 0.6826 | 0.9032 | 0.0025 | 0.0035 | 0.0048 | 0.0036 | 0.29 |
| Sn a | 0.2882 | 0.9629 | 0.1706 | 0.0070 | 0.0075 | 0.0094 | 0.0080 | 0.63 |
| Sn a | 0.0103 | 0.3385 | 0.6895 | 0.0026 | 0.0036 | 0.0044 | 0.0036 | 0.28 |
| Sn a | 0.6168 | 0.3842 | 0.0672 | 0.0033 | 0.0034 | 0.0049 | 0.0038 | 0.30 |
| Sn a | 0.3535 | 0.7773 | 0.6209 | 0.0058 | 0.0079 | 0.0081 | 0.0072 | 0.57 |
| Sn a | 0.4015 | 0.6879 | 0.9049 | 0.0025 | 0.0035 | 0.0045 | 0.0035 | 0.28 |
| Sn a | 0.7911 | 0.9673 | 0.1723 | 0.0071 | 0.0074 | 0.0091 | 0.0078 | 0.62 |
| Sn a | 0.1624 | 0.1884 | 0.4367 | 0.0033 | 0.0036 | 0.0063 | 0.0044 | 0.35 |
| Sn a | 0.5124 | 0.3353 | 0.6903 | 0.0026 | 0.0036 | 0.0045 | 0.0036 | 0.28 |
| Sn a | 0.8557 | 0.7864 | 0.6250 | 0.0060 | 0.0066 | 0.0078 | 0.0068 | 0.54 |

| T (K) | Mean U of O | Mean U of Cl | Mean U of V | Mean U of Sn |
| --- | --- | --- | --- | --- |
| 0 | 0.0029 | 0.0029 | 0.0015 | 0.0011 |
| 100 | 0.0034 | 0.0040 | 0.0020 | 0.0020 |
| 200 | 0.0046 | 0.0065 | 0.0031 | 0.0036 |
| 300 | 0.0061 | 0.0093 | 0.0044 | 0.0052 |
| 400 | 0.0076 | 0.0122 | 0.0057 | 0.0069 |
| 600 | 0.0110 | 0.0181 | 0.0085 | 0.0103 |
| 900 | 0.0161 | 0.0271 | 0.0126 | 0.0154 |

#### The strongest X-ray line, worked through

For 0 1 3, d = 3.3504 Å, so 2θ = 26.58° and sin θ/λ = 0.1492 per Å. Each element's sum is over its atoms in the calculated cell of 42, and holds their phases and thermal factors.

| Element | f (electrons) | Sum, real part | Imaginary part |
| --- | --- | --- | --- |
| O | 6.48 | 0.401 | 0.646 |
| Cl | 13.62 | 1.305 | −0.978 |
| V | 18.68 | −3.263 | 0.400 |
| Sn | 43.35 | −8.185 | 0.447 |

Adding f times each sum gives |F| = 395.8 electrons. The line's strength is |F|² times the number of equivalent reflections, 2, times the Lorentz and polarisation factor (1 + cos²2θ)/(sin²θ·cos θ) = 35.0. Neutrons have the same form without the factor 1 + cos²2θ.

#### Lines

From 2θ = 3.1° to 70°, 280 distinct reflections reach 1% of the strongest for X-rays or for neutrons. These are the 150 strongest. Reflections that overlap are listed apart.

| h k l | d (Å) | 2θ (°) | Equivalents | X-ray F (electrons) | X-ray strength (strongest = 100) | Neutron F (fm) | Neutron strength (strongest = 100) |
| --- | --- | --- | --- | --- | --- | --- | --- |
| 0 0 1 | 12.5445 | 7.04 | 2 | 72.8 | 51.0 | 15.5 | 31.5 |
| 0 1 0 | 7.0689 | 12.51 | 2 | 45.4 | 6.2 | 20.8 | 18.2 |
| 0 1 −1 | 6.6804 | 13.24 | 2 | 118.1 | 37.5 | 24.6 | 22.7 |
| 0 0 2 | 6.2723 | 14.11 | 2 | 56.4 | 7.5 | 7.6 | 1.9 |
| 0 1 1 | 5.7423 | 15.42 | 2 | 94.7 | 17.7 | 14.9 | 6.2 |
| 1 −1 0 | 5.2217 | 16.97 | 2 | 37.9 | 2.3 | 14.0 | 4.5 |
| 0 1 −2 | 5.1632 | 17.16 | 2 | 26.6 | 1.1 | 20.1 | 9.1 |
| 0 1 2 | 4.3294 | 20.50 | 2 | 52.0 | 3.0 | 30.5 | 14.8 |
| 0 0 3 | 4.1815 | 21.23 | 2 | 42.8 | 1.9 | 19.7 | 5.8 |
| 0 1 −3 | 3.9125 | 22.71 | 2 | 79.9 | 5.7 | 15.4 | 3.1 |
| 0 2 −1 | 3.5695 | 24.93 | 2 | 188.7 | 26.0 | 21.5 | 5.0 |
| 0 2 0 | 3.5344 | 25.18 | 2 | 113.6 | 9.2 | 10.8 | 1.3 |
| 0 1 3 | 3.3504 | 26.58 | 2 | 395.8 | 100.0 | 35.0 | 11.8 |
| 0 2 −2 | 3.3402 | 26.67 | 2 | 342.9 | 74.6 | 24.7 | 5.8 |
| 0 2 1 | 3.2560 | 27.37 | 2 | 230.3 | 31.8 | 28.4 | 7.4 |
| 0 0 4 | 3.1361 | 28.44 | 2 | 278.4 | 42.9 | 50.0 | 21.2 |
| 0 1 −4 | 3.0737 | 29.03 | 2 | 237.2 | 29.8 | 17.0 | 2.4 |
| 2 0 −1 | 3.0532 | 29.23 | 2 | 99.4 | 5.2 | 29.0 | 6.8 |
| 2 −1 0 | 3.0443 | 29.31 | 2 | 101.5 | 5.3 | 30.2 | 7.3 |
| 2 0 0 | 3.0271 | 29.48 | 2 | 103.2 | 5.5 | 28.5 | 6.4 |
| −2 1 1 | 3.0151 | 29.60 | 2 | 106.8 | 5.8 | 33.3 | 8.7 |
| 0 2 −3 | 2.9685 | 30.08 | 2 | 297.3 | 43.4 | 59.0 | 26.5 |
| 2 0 −2 | 2.9096 | 30.70 | 2 | 138.5 | 9.0 | 39.5 | 11.5 |
| 2 −1 1 | 2.9048 | 30.76 | 2 | 134.2 | 8.4 | 36.4 | 9.7 |
| −1 2 2 | 2.8972 | 30.84 | 2 | 74.7 | 2.6 | 23.3 | 3.9 |
| 0 2 2 | 2.8712 | 31.12 | 2 | 186.1 | 15.8 | 10.2 | 0.7 |
| 2 0 1 | 2.8432 | 31.44 | 2 | 155.0 | 10.7 | 35.1 | 8.6 |
| −2 1 2 | 2.8306 | 31.58 | 2 | 152.3 | 10.2 | 29.1 | 5.9 |
| 0 1 4 | 2.6965 | 33.20 | 2 | 88.7 | 3.1 | 26.9 | 4.6 |
| 2 0 −3 | 2.6567 | 33.71 | 2 | 419.0 | 67.3 | 30.4 | 5.7 |
| 2 −1 2 | 2.6553 | 33.73 | 2 | 417.7 | 66.9 | 27.4 | 4.6 |
| 2 1 −1 | 2.6301 | 34.06 | 2 | 217.5 | 17.7 | 67.9 | 27.8 |
| 2 −2 0 | 2.6109 | 34.32 | 2 | 214.4 | 17.0 | 69.6 | 28.9 |
| 0 2 −4 | 2.5816 | 34.72 | 2 | 76.8 | 2.1 | 35.3 | 7.3 |
| 2 1 0 | 2.5787 | 34.76 | 2 | 363.7 | 47.5 | 11.5 | 0.8 |
| 2 0 2 | 2.5736 | 34.83 | 2 | 66.0 | 1.6 | 58.0 | 19.5 |
| 2 1 −2 | 2.5696 | 34.89 | 2 | 43.6 | 0.7 | 74.7 | 32.2 |
| −2 1 3 | 2.5622 | 34.99 | 2 | 55.6 | 1.1 | 56.8 | 18.6 |
| −2 2 1 | 2.5586 | 35.04 | 2 | 366.4 | 47.3 | 10.7 | 0.7 |
| 2 −2 1 | 2.5536 | 35.11 | 2 | 42.6 | 0.6 | 73.8 | 31.1 |
| 0 0 5 | 2.5089 | 35.76 | 2 | 137.8 | 6.4 | 36.6 | 7.4 |
| 0 1 −5 | 2.5072 | 35.79 | 2 | 203.5 | 14.0 | 37.1 | 7.6 |
| 0 2 3 | 2.4922 | 36.01 | 2 | 109.9 | 4.0 | 15.1 | 1.2 |
| 2 1 1 | 2.4331 | 36.91 | 2 | 44.5 | 0.6 | 67.9 | 24.0 |
| 2 1 −3 | 2.4179 | 37.15 | 2 | 81.1 | 2.0 | 56.0 | 16.2 |
| −2 2 2 | 2.4145 | 37.21 | 2 | 44.5 | 0.6 | 69.7 | 25.0 |
| 2 −2 2 | 2.4062 | 37.34 | 2 | 71.5 | 1.6 | 54.1 | 15.0 |
| 0 3 −1 | 2.3933 | 37.55 | 2 | 116.5 | 4.1 | 34.8 | 6.1 |
| 2 −1 3 | 2.3712 | 37.91 | 2 | 110.2 | 3.6 | 35.7 | 6.3 |
| 2 0 −4 | 2.3706 | 37.92 | 2 | 107.4 | 3.4 | 37.4 | 6.9 |
| 0 3 0 | 2.3563 | 38.16 | 2 | 105.1 | 3.2 | 111.4 | 60.9 |
| 1 1 4 | 2.2830 | 39.44 | 2 | 59.3 | 1.0 | 29.7 | 4.1 |
| 0 3 1 | 2.2454 | 40.13 | 2 | 264.0 | 18.2 | 44.5 | 8.9 |
| 0 1 5 | 2.2435 | 40.16 | 2 | 256.2 | 17.1 | 136.6 | 83.6 |
| 0 2 −5 | 2.2399 | 40.23 | 2 | 43.0 | 0.5 | 108.4 | 52.4 |
| 2 1 2 | 2.2352 | 40.32 | 2 | 83.8 | 1.8 | 39.4 | 6.9 |
| 0 3 −3 | 2.2268 | 40.48 | 2 | 188.8 | 9.1 | 53.3 | 12.5 |
| −2 2 3 | 2.2194 | 40.62 | 2 | 81.8 | 1.7 | 40.9 | 7.3 |
| 2 1 −4 | 2.2175 | 40.65 | 2 | 124.9 | 4.0 | 50.3 | 11.1 |
| 2 −2 3 | 2.2098 | 40.80 | 2 | 113.0 | 3.2 | 53.9 | 12.6 |
| 2 2 −2 | 2.1091 | 42.84 | 2 | 173.6 | 6.8 | 45.7 | 8.3 |
| 0 1 −6 | 2.1081 | 42.86 | 2 | 174.1 | 6.8 | 33.8 | 4.6 |
| 2 −3 1 | 2.0933 | 43.18 | 2 | 171.9 | 6.6 | 42.4 | 7.1 |
| 0 3 2 | 2.0884 | 43.29 | 2 | 115.6 | 2.9 | 48.1 | 9.1 |
| 2 2 0 | 2.0776 | 43.52 | 2 | 86.7 | 1.6 | 35.6 | 4.9 |
| −2 3 1 | 2.0605 | 43.91 | 2 | 92.7 | 1.8 | 32.4 | 4.0 |
| 2 2 −3 | 2.0393 | 44.39 | 2 | 108.3 | 2.4 | 58.2 | 12.7 |
| 2 −3 2 | 2.0260 | 44.69 | 2 | 108.0 | 2.4 | 58.6 | 12.7 |
| 2 0 4 | 2.0258 | 44.70 | 2 | 142.9 | 4.2 | 58.0 | 12.5 |
| 2 1 3 | 2.0240 | 44.74 | 2 | 195.8 | 7.9 | 76.4 | 21.6 |
| −2 1 5 | 2.0183 | 44.87 | 2 | 144.6 | 4.3 | 57.4 | 12.1 |
| −2 2 4 | 2.0113 | 45.04 | 2 | 188.7 | 7.2 | 72.0 | 19.0 |
| 0 2 −6 | 1.9563 | 46.38 | 2 | 187.9 | 6.7 | 56.1 | 10.9 |
| 2 2 −4 | 1.9288 | 47.08 | 2 | 298.4 | 16.3 | 79.3 | 21.3 |
| 2 −3 3 | 1.9184 | 47.35 | 2 | 305.0 | 16.8 | 83.0 | 23.1 |
| 0 2 5 | 1.8949 | 47.97 | 2 | 103.8 | 1.9 | 72.2 | 17.1 |
| 0 3 −5 | 1.8912 | 48.07 | 2 | 53.7 | 0.5 | 37.0 | 4.5 |
| 2 −1 5 | 1.8632 | 48.84 | 2 | 112.6 | 2.1 | 64.0 | 13.0 |
| 2 0 −6 | 1.8614 | 48.89 | 2 | 120.3 | 2.4 | 66.1 | 13.9 |
| 2 1 4 | 1.8234 | 49.98 | 2 | 277.3 | 12.3 | 34.2 | 3.6 |
| −2 2 5 | 1.8134 | 50.27 | 2 | 283.5 | 12.6 | 39.4 | 4.7 |
| 2 0 5 | 1.7987 | 50.71 | 2 | 240.5 | 8.9 | 57.6 | 9.9 |
| 2 2 −5 | 1.7965 | 50.78 | 2 | 149.9 | 3.5 | 49.5 | 7.3 |
| 0 4 −1 | 1.7940 | 50.86 | 2 | 201.6 | 6.2 | 16.3 | 0.8 |
| −2 1 6 | 1.7928 | 50.89 | 2 | 235.1 | 8.5 | 51.4 | 7.8 |
| 2 −3 4 | 1.7887 | 51.02 | 2 | 158.6 | 3.8 | 54.3 | 8.7 |
| 0 4 −2 | 1.7847 | 51.14 | 2 | 129.4 | 2.5 | 57.9 | 9.9 |
| 0 4 0 | 1.7672 | 51.68 | 2 | 72.1 | 0.8 | 39.3 | 4.5 |
| 0 3 4 | 1.7426 | 52.47 | 2 | 209.3 | 6.3 | 36.3 | 3.7 |
| 0 4 −3 | 1.7411 | 52.52 | 2 | 231.2 | 7.6 | 42.2 | 5.0 |
| 0 2 −7 | 1.7252 | 53.04 | 2 | 167.5 | 3.9 | 46.9 | 6.1 |
| 2 2 3 | 1.7219 | 53.15 | 2 | 251.5 | 8.8 | 90.7 | 22.8 |
| 0 3 −6 | 1.7211 | 53.18 | 2 | 290.6 | 11.7 | 46.9 | 6.1 |
| 2 3 −2 | 1.7196 | 53.23 | 2 | 156.6 | 3.4 | 41.5 | 4.8 |
| 2 3 −1 | 1.7169 | 53.31 | 2 | 182.8 | 4.6 | 49.1 | 6.6 |
| −2 3 4 | 1.7103 | 53.54 | 2 | 250.9 | 8.6 | 92.4 | 23.4 |
| 2 −4 1 | 1.7072 | 53.64 | 2 | 156.4 | 3.3 | 38.6 | 4.1 |
| 2 −4 0 | 1.7041 | 53.75 | 2 | 176.3 | 4.2 | 43.2 | 5.1 |
| 2 3 −3 | 1.6906 | 54.21 | 2 | 263.1 | 9.2 | 59.0 | 9.3 |
| 2 −4 2 | 1.6794 | 54.60 | 2 | 261.0 | 8.9 | 60.6 | 9.7 |
| 0 1 7 | 1.6687 | 54.98 | 2 | 277.2 | 9.9 | 30.7 | 2.5 |
| 2 −1 6 | 1.6616 | 55.24 | 2 | 242.6 | 7.5 | 75.5 | 14.8 |
| 2 0 −7 | 1.6597 | 55.30 | 2 | 245.3 | 7.6 | 78.2 | 15.9 |
| 2 2 −6 | 1.6583 | 55.36 | 2 | 208.4 | 5.5 | 40.7 | 4.3 |
| 2 −3 5 | 1.6528 | 55.56 | 2 | 202.0 | 5.1 | 35.0 | 3.2 |
| 2 3 −4 | 1.6346 | 56.23 | 2 | 192.2 | 4.5 | 89.5 | 20.3 |
| 2 1 −7 | 1.6296 | 56.42 | 2 | 261.7 | 8.3 | 57.4 | 8.3 |
| 2 −2 6 | 1.6281 | 56.47 | 2 | 265.8 | 8.5 | 59.0 | 8.8 |
| 0 4 2 | 1.6280 | 56.48 | 2 | 139.3 | 2.3 | 47.4 | 5.7 |
| 2 −4 3 | 1.6250 | 56.59 | 2 | 188.3 | 4.3 | 87.4 | 19.2 |
| 2 3 1 | 1.6235 | 56.65 | 2 | 257.5 | 7.9 | 55.7 | 7.8 |
| −2 4 2 | 1.6116 | 57.11 | 2 | 262.2 | 8.1 | 60.5 | 9.0 |
| 0 3 5 | 1.5844 | 58.18 | 2 | 329.6 | 12.3 | 86.1 | 17.8 |
| 0 4 −5 | 1.5814 | 58.30 | 2 | 222.5 | 5.6 | 73.1 | 12.8 |
| −4 1 1 | 1.5657 | 58.94 | 2 | 506.0 | 28.1 | 206.2 | 100.0 |
| 0 3 −7 | 1.5649 | 58.97 | 2 | 88.6 | 0.9 | 57.5 | 7.8 |
| 2 3 −5 | 1.5591 | 59.21 | 2 | 123.3 | 1.6 | 68.4 | 10.9 |
| 2 −4 4 | 1.5513 | 59.55 | 2 | 118.7 | 1.5 | 64.5 | 9.6 |
| 2 3 2 | 1.5457 | 59.78 | 2 | 205.3 | 4.5 | 72.7 | 12.2 |
| −2 4 3 | 1.5350 | 60.24 | 2 | 203.4 | 4.3 | 70.3 | 11.2 |
| 0 2 7 | 1.4959 | 61.99 | 2 | 34.7 | 0.1 | 44.0 | 4.2 |
| 2 −1 7 | 1.4923 | 62.16 | 2 | 234.4 | 5.4 | 88.6 | 17.1 |
| 2 0 −8 | 1.4905 | 62.24 | 2 | 234.8 | 5.4 | 89.6 | 17.4 |
| 0 4 −6 | 1.4842 | 62.53 | 2 | 198.7 | 3.8 | 48.2 | 5.0 |
| 0 1 8 | 1.4770 | 62.87 | 2 | 203.3 | 3.9 | 28.9 | 1.8 |
| 2 3 −6 | 1.4725 | 63.08 | 2 | 169.8 | 2.7 | 56.8 | 6.9 |
| 2 −4 5 | 1.4663 | 63.38 | 2 | 167.2 | 2.6 | 56.4 | 6.7 |
| 2 0 7 | 1.4464 | 64.36 | 2 | 132.9 | 1.6 | 46.9 | 4.5 |
| −2 1 8 | 1.4425 | 64.55 | 2 | 132.4 | 1.6 | 47.0 | 4.5 |
| 2 4 −2 | 1.4262 | 65.38 | 2 | 145.3 | 1.8 | 64.8 | 8.5 |
| 4 0 2 | 1.4216 | 65.62 | 2 | 286.8 | 7.1 | 39.0 | 3.1 |
| 4 1 −3 | 1.4213 | 65.64 | 2 | 238.0 | 4.9 | 22.8 | 1.0 |
| 2 −5 1 | 1.4170 | 65.86 | 2 | 147.3 | 1.9 | 65.1 | 8.5 |
| −4 2 4 | 1.4153 | 65.95 | 2 | 280.0 | 6.7 | 32.8 | 2.1 |
| 2 4 −3 | 1.4152 | 65.96 | 2 | 152.6 | 2.0 | 71.8 | 10.3 |
| 4 −3 1 | 1.4141 | 66.01 | 2 | 248.9 | 5.3 | 28.0 | 1.6 |
| 2 −5 2 | 1.4065 | 66.41 | 2 | 150.2 | 1.9 | 70.7 | 9.9 |
| 4 −1 3 | 1.4021 | 66.65 | 2 | 201.3 | 3.4 | 52.0 | 5.3 |
| 2 4 0 | 1.3944 | 67.07 | 2 | 172.0 | 2.4 | 63.3 | 7.8 |
| 4 1 −4 | 1.3879 | 67.42 | 2 | 217.5 | 3.9 | 57.8 | 6.5 |
| −2 5 1 | 1.3852 | 67.57 | 2 | 168.1 | 2.3 | 62.3 | 7.5 |
| 0 2 −9 | 1.3821 | 67.74 | 2 | 221.1 | 4.0 | 41.8 | 3.4 |
| 4 −3 2 | 1.3818 | 67.76 | 2 | 206.8 | 3.5 | 51.4 | 5.1 |
| 2 3 4 | 1.3672 | 68.59 | 2 | 124.4 | 1.2 | 54.7 | 5.7 |
| −2 4 5 | 1.3591 | 69.05 | 2 | 120.3 | 1.1 | 51.2 | 4.9 |
| 2 4 1 | 1.3549 | 69.29 | 2 | 92.3 | 0.7 | 51.0 | 4.9 |
| 2 1 7 | 1.3521 | 69.46 | 2 | 112.0 | 1.0 | 50.5 | 4.7 |
| 2 −1 8 | 1.3501 | 69.58 | 2 | 117.8 | 1.1 | 100.8 | 18.8 |
| 2 0 −9 | 1.3485 | 69.67 | 2 | 114.4 | 1.0 | 97.5 | 17.6 |
| −2 5 2 | 1.3462 | 69.81 | 2 | 90.2 | 0.6 | 52.5 | 5.1 |

### Limits

Texture, absorption, anomalous scattering and diffuse scattering are left out. Each ordering is periodic, so lines that come only from its order would be weaker, broader or absent in a disordered sample. The neutron pattern is the nuclei's alone, with no magnetic lines. No separate long-range electric term is added to the phonons, so the splitting of longitudinal from transverse optical modes is missing at Γ and rough near it.

DFT did not finish relaxing ordering F2-1, so its peaks' angles, and their shifts in the learned potential's cell, are for a cell that isn't at DFT's minimum.

## Local structure and the atoms' vibrations of polymorph F2

The phonons here are calculated in the learned interatomic potential that was used for the structure search.

Total scattering and X-ray absorption fine structure see distances between atoms, blurred by vibration. Neighbours tend to move together, so the blur is less than their separate motions would give. For two atoms joined by the unit vector d, the mean square relative displacement is σ² = d·U₁·d + d·U₂·d − 2⟨(d·u₁)(d·u₂)⟩, where U is an atom's own mean square displacement and the last term is summed over all the phonons with their phases.

Polymorph F2 is an ensemble of orderings. This covers ordering F2-1 (P1, 42 atoms) and ordering F2-5 (P1, 42 atoms), which stand for 88% and 10% of its weight at 300 K, each for itself and for any uncalculated orderings that are assigned to it.

### Ordering F2-1

The phonons are the learned potential's, from a supercell of 3066 atoms and a mesh of 10×8×4 wave vectors. Distances are those of its static structure, with no thermal expansion.

#### Near contacts

Each row is a set of contacts that symmetry makes equal, in the first shell of its two elements. Two elements are listed if their shortest distance is within 1.25 times the larger of their nearest-neighbour distances. A shell ends at the widest gap in their distances that begins within 1.35 times the shortest. σ² is in Å². The last column is the share of the two atoms' separate motion at 300 K that their moving together removes.

| Pair | Length (Å) | In the primitive cell | σ² at 20 K | σ² at 100 K | σ² at 200 K | σ² at 300 K | σ² at 450 K | σ² at 600 K | Correlation |
| --- | --- | --- | --- | --- | --- | --- | --- | --- | --- |
| Cl–O | 2.728 | 1 | 0.0037 | 0.0039 | 0.0046 | 0.0058 | 0.0078 | 0.0099 | 44% |
| Cl–O | 2.800 | 1 | 0.0045 | 0.0048 | 0.0060 | 0.0076 | 0.0105 | 0.0136 | 37% |
| Cl–O | 2.872 | 1 | 0.0043 | 0.0046 | 0.0057 | 0.0072 | 0.0099 | 0.0128 | 44% |
| Cl–O | 2.921 | 1 | 0.0047 | 0.0051 | 0.0066 | 0.0086 | 0.0120 | 0.0155 | 45% |
| Cl–O | 3.010 | 1 | 0.0045 | 0.0049 | 0.0064 | 0.0083 | 0.0116 | 0.0150 | 42% |
| Cl–O | 3.075 | 1 | 0.0049 | 0.0055 | 0.0075 | 0.0099 | 0.0139 | 0.0181 | 45% |
| Cl–O | 3.091 | 1 | 0.0073 | 0.0084 | 0.0123 | 0.0171 | 0.0246 | 0.0324 | 30% |
| Cl–O | 3.107 | 1 | 0.0051 | 0.0057 | 0.0078 | 0.0104 | 0.0147 | 0.0191 | 31% |
| Cl–O | 3.152 | 1 | 0.0057 | 0.0062 | 0.0084 | 0.0112 | 0.0158 | 0.0206 | 29% |
| Cl–O | 3.164 | 1 | 0.0076 | 0.0091 | 0.0138 | 0.0192 | 0.0278 | 0.0366 | 21% |
| Cl–O | 3.189 | 1 | 0.0060 | 0.0067 | 0.0092 | 0.0124 | 0.0176 | 0.0230 | 30% |
| Cl–O | 3.202 | 1 | 0.0054 | 0.0062 | 0.0087 | 0.0117 | 0.0167 | 0.0218 | 25% |
| Cl–O | 3.203 | 1 | 0.0048 | 0.0055 | 0.0076 | 0.0102 | 0.0143 | 0.0186 | 34% |
| Cl–O | 3.216 | 1 | 0.0054 | 0.0068 | 0.0102 | 0.0140 | 0.0200 | 0.0262 | 15% |
| Cl–O | 3.231 | 1 | 0.0051 | 0.0067 | 0.0101 | 0.0139 | 0.0199 | 0.0260 | 12% |
| Cl–O | 3.235 | 1 | 0.0053 | 0.0067 | 0.0099 | 0.0136 | 0.0195 | 0.0255 | 14% |
| Cl–O | 3.259 | 1 | 0.0049 | 0.0057 | 0.0079 | 0.0107 | 0.0151 | 0.0197 | 35% |
| Cl–O | 3.268 | 1 | 0.0057 | 0.0072 | 0.0110 | 0.0154 | 0.0222 | 0.0291 | 13% |
| V–O | 1.597 | 1 | 0.0014 | 0.0014 | 0.0014 | 0.0014 | 0.0015 | 0.0017 | 89% |
| V–O | 1.917 | 1 | 0.0026 | 0.0026 | 0.0029 | 0.0034 | 0.0043 | 0.0053 | 58% |
| V–O | 1.924 | 1 | 0.0027 | 0.0027 | 0.0029 | 0.0033 | 0.0042 | 0.0052 | 67% |
| V–O | 1.937 | 1 | 0.0027 | 0.0027 | 0.0030 | 0.0034 | 0.0043 | 0.0054 | 63% |
| V–O | 1.941 | 1 | 0.0028 | 0.0028 | 0.0030 | 0.0035 | 0.0045 | 0.0056 | 65% |
| V–O | 1.954 | 1 | 0.0027 | 0.0027 | 0.0030 | 0.0035 | 0.0044 | 0.0055 | 57% |
| V–O | 1.959 | 1 | 0.0030 | 0.0030 | 0.0034 | 0.0040 | 0.0052 | 0.0066 | 52% |
| V–O | 1.960 | 1 | 0.0027 | 0.0028 | 0.0031 | 0.0037 | 0.0047 | 0.0059 | 59% |
| V–O | 1.973 | 1 | 0.0030 | 0.0031 | 0.0034 | 0.0040 | 0.0052 | 0.0065 | 58% |
| V–O | 1.981 | 1 | 0.0027 | 0.0028 | 0.0031 | 0.0036 | 0.0045 | 0.0057 | 54% |
| V–O | 1.991 | 1 | 0.0030 | 0.0031 | 0.0035 | 0.0042 | 0.0054 | 0.0068 | 51% |
| V–O | 1.995 | 1 | 0.0032 | 0.0033 | 0.0037 | 0.0045 | 0.0059 | 0.0075 | 51% |
| V–O | 1.996 | 1 | 0.0031 | 0.0032 | 0.0036 | 0.0043 | 0.0056 | 0.0071 | 57% |
| V–O | 1.998 | 1 | 0.0031 | 0.0032 | 0.0035 | 0.0042 | 0.0055 | 0.0069 | 55% |
| V–O | 2.008 | 1 | 0.0032 | 0.0032 | 0.0037 | 0.0044 | 0.0058 | 0.0073 | 53% |
| V–O | 2.009 | 1 | 0.0033 | 0.0034 | 0.0039 | 0.0047 | 0.0063 | 0.0079 | 48% |
| V–O | 2.010 | 1 | 0.0029 | 0.0030 | 0.0034 | 0.0040 | 0.0052 | 0.0066 | 51% |
| V–O | 2.010 | 1 | 0.0027 | 0.0027 | 0.0029 | 0.0034 | 0.0043 | 0.0053 | 57% |
| V–O | 2.030 | 1 | 0.0033 | 0.0034 | 0.0039 | 0.0047 | 0.0062 | 0.0079 | 48% |
| V–O | 2.030 | 1 | 0.0029 | 0.0030 | 0.0033 | 0.0039 | 0.0051 | 0.0063 | 54% |
| V–O | 2.030 | 1 | 0.0029 | 0.0030 | 0.0033 | 0.0039 | 0.0050 | 0.0063 | 54% |
| V–O | 2.034 | 1 | 0.0031 | 0.0032 | 0.0036 | 0.0043 | 0.0057 | 0.0071 | 64% |
| V–O | 2.045 | 1 | 0.0031 | 0.0032 | 0.0036 | 0.0042 | 0.0055 | 0.0070 | 54% |
| V–O | 2.045 | 1 | 0.0032 | 0.0032 | 0.0036 | 0.0044 | 0.0057 | 0.0072 | 53% |
| V–O | 2.056 | 1 | 0.0032 | 0.0033 | 0.0039 | 0.0047 | 0.0062 | 0.0079 | 65% |
| V–O | 2.067 | 1 | 0.0032 | 0.0033 | 0.0037 | 0.0044 | 0.0058 | 0.0074 | 52% |
| V–O | 2.077 | 1 | 0.0032 | 0.0033 | 0.0038 | 0.0046 | 0.0060 | 0.0076 | 53% |
| V–O | 2.078 | 1 | 0.0031 | 0.0032 | 0.0035 | 0.0041 | 0.0054 | 0.0068 | 52% |
| V–O | 2.090 | 1 | 0.0033 | 0.0034 | 0.0038 | 0.0045 | 0.0060 | 0.0075 | 48% |
| V–O | 2.095 | 1 | 0.0035 | 0.0036 | 0.0041 | 0.0050 | 0.0067 | 0.0085 | 47% |
| V–O | 2.112 | 1 | 0.0036 | 0.0037 | 0.0044 | 0.0054 | 0.0073 | 0.0093 | 57% |
| V–O | 2.121 | 1 | 0.0037 | 0.0038 | 0.0045 | 0.0056 | 0.0076 | 0.0097 | 52% |
| V–O | 2.126 | 1 | 0.0038 | 0.0039 | 0.0047 | 0.0059 | 0.0080 | 0.0102 | 37% |
| Sn–O | 1.995 | 1 | 0.0020 | 0.0020 | 0.0022 | 0.0024 | 0.0030 | 0.0037 | 67% |
| Sn–O | 1.997 | 1 | 0.0020 | 0.0020 | 0.0022 | 0.0024 | 0.0030 | 0.0037 | 67% |
| Sn–O | 1.999 | 1 | 0.0020 | 0.0020 | 0.0022 | 0.0025 | 0.0031 | 0.0038 | 70% |
| Sn–O | 2.012 | 1 | 0.0022 | 0.0022 | 0.0024 | 0.0027 | 0.0034 | 0.0042 | 76% |
| Sn–O | 2.012 | 1 | 0.0021 | 0.0022 | 0.0023 | 0.0026 | 0.0033 | 0.0041 | 67% |
| Sn–O | 2.014 | 1 | 0.0021 | 0.0021 | 0.0023 | 0.0026 | 0.0032 | 0.0039 | 67% |
| Sn–O | 2.017 | 1 | 0.0021 | 0.0022 | 0.0023 | 0.0027 | 0.0033 | 0.0041 | 68% |
| Sn–O | 2.021 | 1 | 0.0022 | 0.0022 | 0.0024 | 0.0027 | 0.0034 | 0.0042 | 66% |
| Sn–O | 2.024 | 1 | 0.0022 | 0.0022 | 0.0024 | 0.0028 | 0.0035 | 0.0043 | 66% |
| Sn–O | 2.026 | 1 | 0.0021 | 0.0021 | 0.0023 | 0.0027 | 0.0034 | 0.0041 | 66% |
| Sn–O | 2.029 | 1 | 0.0022 | 0.0022 | 0.0024 | 0.0027 | 0.0034 | 0.0042 | 66% |
| Sn–O | 2.032 | 1 | 0.0022 | 0.0022 | 0.0024 | 0.0028 | 0.0035 | 0.0043 | 64% |
| Sn–O | 2.036 | 1 | 0.0022 | 0.0023 | 0.0025 | 0.0028 | 0.0035 | 0.0044 | 65% |
| Sn–O | 2.044 | 1 | 0.0023 | 0.0023 | 0.0025 | 0.0029 | 0.0037 | 0.0046 | 64% |
| Sn–O | 2.047 | 1 | 0.0023 | 0.0024 | 0.0026 | 0.0030 | 0.0038 | 0.0047 | 64% |
| Sn–O | 2.047 | 1 | 0.0022 | 0.0022 | 0.0025 | 0.0029 | 0.0037 | 0.0046 | 63% |
| Sn–O | 2.051 | 1 | 0.0022 | 0.0022 | 0.0025 | 0.0029 | 0.0037 | 0.0045 | 63% |
| Sn–O | 2.058 | 1 | 0.0024 | 0.0024 | 0.0026 | 0.0031 | 0.0039 | 0.0049 | 62% |
| Sn–O | 2.060 | 1 | 0.0023 | 0.0023 | 0.0026 | 0.0030 | 0.0039 | 0.0048 | 62% |
| Sn–O | 2.060 | 1 | 0.0024 | 0.0024 | 0.0026 | 0.0031 | 0.0039 | 0.0049 | 62% |
| Sn–O | 2.060 | 1 | 0.0023 | 0.0024 | 0.0026 | 0.0030 | 0.0038 | 0.0048 | 61% |
| Sn–O | 2.061 | 1 | 0.0023 | 0.0023 | 0.0026 | 0.0031 | 0.0039 | 0.0049 | 62% |
| Sn–O | 2.062 | 1 | 0.0024 | 0.0024 | 0.0026 | 0.0031 | 0.0039 | 0.0049 | 61% |
| Sn–O | 2.065 | 1 | 0.0024 | 0.0024 | 0.0027 | 0.0031 | 0.0040 | 0.0050 | 60% |
| Sn–O | 2.068 | 1 | 0.0024 | 0.0024 | 0.0026 | 0.0031 | 0.0039 | 0.0049 | 60% |
| Sn–O | 2.077 | 1 | 0.0025 | 0.0026 | 0.0029 | 0.0034 | 0.0044 | 0.0056 | 58% |
| Sn–O | 2.089 | 1 | 0.0026 | 0.0027 | 0.0031 | 0.0037 | 0.0048 | 0.0060 | 57% |
| Sn–O | 2.101 | 1 | 0.0025 | 0.0027 | 0.0032 | 0.0039 | 0.0051 | 0.0065 | 67% |
| Sn–O | 2.104 | 1 | 0.0027 | 0.0027 | 0.0031 | 0.0036 | 0.0048 | 0.0060 | 56% |
| Sn–O | 2.106 | 1 | 0.0028 | 0.0029 | 0.0033 | 0.0040 | 0.0053 | 0.0067 | 53% |
| Sn–O | 2.108 | 1 | 0.0025 | 0.0027 | 0.0032 | 0.0040 | 0.0053 | 0.0067 | 64% |
| Sn–O | 2.111 | 1 | 0.0027 | 0.0028 | 0.0032 | 0.0039 | 0.0051 | 0.0064 | 56% |
| Sn–O | 2.121 | 1 | 0.0028 | 0.0029 | 0.0033 | 0.0040 | 0.0053 | 0.0067 | 53% |
| Sn–O | 2.123 | 1 | 0.0028 | 0.0029 | 0.0033 | 0.0041 | 0.0054 | 0.0068 | 54% |
| Sn–O | 2.125 | 1 | 0.0027 | 0.0029 | 0.0035 | 0.0043 | 0.0058 | 0.0074 | 65% |
| Sn–O | 2.131 | 1 | 0.0028 | 0.0029 | 0.0033 | 0.0040 | 0.0053 | 0.0067 | 52% |
| Sn–O | 2.142 | 1 | 0.0030 | 0.0032 | 0.0038 | 0.0047 | 0.0063 | 0.0080 | 47% |
| Sn–O | 2.150 | 1 | 0.0028 | 0.0031 | 0.0039 | 0.0049 | 0.0067 | 0.0086 | 60% |
| Sn–O | 2.155 | 1 | 0.0031 | 0.0032 | 0.0039 | 0.0048 | 0.0065 | 0.0084 | 47% |
| Sn–O | 2.188 | 1 | 0.0032 | 0.0036 | 0.0046 | 0.0060 | 0.0083 | 0.0107 | 54% |
| Sn–O | 2.189 | 1 | 0.0030 | 0.0034 | 0.0043 | 0.0055 | 0.0076 | 0.0097 | 48% |
| Sn–O | 2.226 | 1 | 0.0036 | 0.0046 | 0.0065 | 0.0088 | 0.0124 | 0.0162 | 47% |
| Sn–O | 2.282 | 1 | 0.0041 | 0.0053 | 0.0079 | 0.0108 | 0.0155 | 0.0204 | 33% |
| Sn–O | 2.443 | 1 | 0.0048 | 0.0071 | 0.0113 | 0.0159 | 0.0232 | 0.0305 | 2% |
| Sn–O | 2.585 | 1 | 0.0054 | 0.0084 | 0.0138 | 0.0197 | 0.0288 | 0.0380 | −11% |
| V–Cl | 2.459 | 1 | 0.0030 | 0.0033 | 0.0044 | 0.0059 | 0.0084 | 0.0110 | 46% |
| V–Cl | 2.501 | 1 | 0.0033 | 0.0037 | 0.0052 | 0.0070 | 0.0101 | 0.0132 | 41% |
| V–Cl | 2.672 | 1 | 0.0036 | 0.0042 | 0.0060 | 0.0083 | 0.0120 | 0.0157 | 40% |
| V–Cl | 2.983 | 1 | 0.0044 | 0.0063 | 0.0102 | 0.0145 | 0.0212 | 0.0280 | 2% |
| Sn–Cl | 2.421 | 1 | 0.0022 | 0.0023 | 0.0030 | 0.0040 | 0.0056 | 0.0073 | 69% |
| Sn–Cl | 2.838 | 1 | 0.0032 | 0.0040 | 0.0062 | 0.0088 | 0.0128 | 0.0169 | 26% |

Where a shell is narrow, a measurement sees its thermal σ² and the static variance of its lengths added together. By kind, and split at any gap of over 0.2 Å, these are:

| Pair | Contacts in the primitive cell | Mean length (Å) | Static variance (Å²) | Thermal σ² at 20 K (Å²) | At 300 K | Range of lengths (Å) | Range of σ² at 300 K |
| --- | --- | --- | --- | --- | --- | --- | --- |
| Cl–O | 18 | 3.096 | 0.0255 | 0.0053 | 0.0115 | 2.728 to 3.268 | 0.0058 to 0.0192 |
| V–O from 1.60 Å | 1 | 1.597 | 0.0000 | 0.0014 | 0.0014 | 1.597 to 1.597 | 0.0014 to 0.0014 |
| V–O from 1.92 Å | 32 | 2.019 | 0.0032 | 0.0031 | 0.0042 | 1.917 to 2.126 | 0.0033 to 0.0059 |
| Sn–O | 45 | 2.099 | 0.0121 | 0.0026 | 0.0043 | 1.995 to 2.585 | 0.0024 to 0.0197 |
| V–Cl from 2.46 Å | 3 | 2.544 | 0.0085 | 0.0033 | 0.0071 | 2.459 to 2.672 | 0.0059 to 0.0083 |
| V–Cl from 2.98 Å | 1 | 2.983 | 0.0000 | 0.0044 | 0.0145 | 2.983 to 2.983 | 0.0145 to 0.0145 |
| Sn–Cl from 2.42 Å | 1 | 2.421 | 0.0000 | 0.0022 | 0.0040 | 2.421 to 2.421 | 0.0040 to 0.0040 |
| Sn–Cl from 2.84 Å | 1 | 2.838 | 0.0000 | 0.0032 | 0.0088 | 2.838 to 2.838 | 0.0088 to 0.0088 |

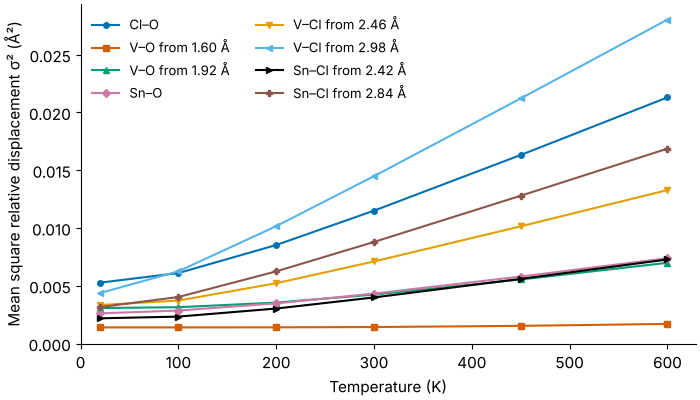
The mean σ² of each kind of near contact in ordering F2-1. A stiff bond has a small value that rises slowly.

#### Pair distribution

Every pair within 13.5 Å adds a Gaussian of variance σ² at its distance. With ρᵢⱼ(r) the pairs of two elements per Å and per atom, each counted from both of its atoms, ρ the atoms per Å³ and w an element's weight, G(r) = Σ wᵢ·wⱼ·ρᵢⱼ(r)/(⟨w⟩²·r) − 4πr·ρ. Here ρ = 1/13.155. For X-rays w is taken as the atomic number, and for neutrons it is the natural element's scattering length in pymatgen's table. That length is negative for V, whose pairs with the other elements give negative peaks. At 300 K, in 1/Å²:

| r (Å) | X-rays | neutrons |
| --- | --- | --- |
| 1.20 | −1.15 | −1.15 |
| 1.30 | −1.24 | −1.24 |
| 1.40 | −1.34 | −1.34 |
| 1.50 | −1.43 | −1.43 |
| 1.60 | −1.39 | −1.55 |
| 1.70 | −1.62 | −1.62 |
| 1.80 | −1.68 | −1.73 |
| 1.90 | −0.89 | −1.59 |
| 2.00 | 3.27 | 3.01 |
| 2.10 | 2.76 | 3.31 |
| 2.20 | −0.72 | −0.42 |
| 2.30 | −1.83 | −1.73 |
| 2.40 | −1.79 | −1.73 |
| 2.50 | −1.91 | −1.45 |
| 2.60 | −2.02 | −0.20 |
| 2.70 | −2.03 | 0.54 |
| 2.80 | −2.02 | 0.96 |
| 2.90 | −1.69 | 2.48 |
| 3.00 | −0.20 | 2.84 |
| 3.10 | 4.23 | 2.21 |
| 3.20 | 1.91 | 0.82 |
| 3.30 | −1.32 | −0.61 |
| 3.40 | −1.39 | −1.37 |
| 3.50 | 1.03 | −1.24 |
| 3.60 | 4.55 | 0.02 |
| 3.70 | 6.00 | 1.25 |
| 3.80 | 4.31 | 0.79 |
| 3.90 | 1.40 | −0.45 |
| 4.00 | −0.27 | −0.61 |
| 4.10 | −1.37 | −0.09 |
| 4.20 | −2.12 | −0.86 |
| 4.30 | −2.28 | −1.75 |
| 4.40 | −1.89 | −1.90 |
| 4.50 | −1.18 | −1.14 |
| 4.60 | −0.65 | −0.60 |
| 4.70 | −0.09 | −0.19 |
| 4.80 | 0.67 | 0.84 |
| 4.90 | 0.44 | 0.63 |
| 5.00 | −0.47 | −0.05 |
| 5.10 | −1.05 | 0.18 |
| 5.20 | −1.84 | 0.92 |
| 5.30 | −1.71 | 1.51 |
| 5.40 | −0.72 | 1.12 |
| 5.50 | −0.37 | 1.01 |
| 5.60 | 1.58 | 1.34 |
| 5.70 | 3.16 | 0.89 |
| 5.80 | 1.09 | −0.31 |
| 5.90 | −0.51 | −1.11 |
| 6.00 | −0.49 | −1.50 |
| 6.10 | −0.26 | −1.36 |
| 6.20 | 0.49 | −0.84 |
| 6.30 | −1.09 | −1.23 |
| 6.40 | −0.76 | −0.45 |
| 6.50 | 0.91 | 1.30 |
| 6.60 | 0.20 | 1.04 |
| 6.70 | −1.33 | −0.09 |
| 6.80 | −1.00 | −0.18 |
| 6.90 | −0.06 | 0.14 |
| 7.00 | 0.07 | 0.13 |
| 7.10 | 0.04 | −0.16 |
| 7.20 | 1.94 | 0.45 |
| 7.30 | 3.79 | 1.49 |
| 7.40 | 1.45 | 0.48 |
| 7.50 | −0.86 | −1.33 |
| 7.60 | −0.83 | −1.82 |
| 7.70 | −1.07 | −0.88 |
| 7.80 | −1.59 | 0.35 |
| 7.90 | −2.08 | 0.67 |
| 8.00 | −1.57 | 0.41 |

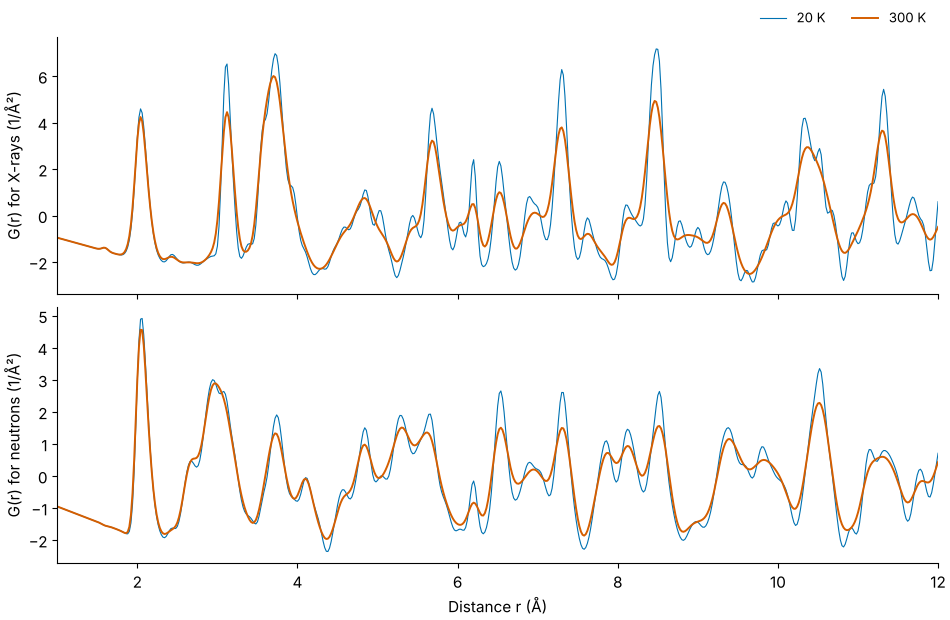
The reduced pair distribution function of ordering F2-1 at 20 and 300 K, weighted for X-rays and for neutrons. The peaks' widths come from harmonic vibration alone, with no instrument's blur.

#### Kinetic energies and isotopes

An atom's kinetic energy K is half of its share of every mode's energy, and its mean force constant is its mass times its mean square angular frequency. K exceeds the classical 3kT/2 by an amount that, when hot, goes as the force constant over the mass, so among one element's sites the stiffest draws the heavy isotopes most. Modes too soft to count elsewhere are given their classical energy here. For a nominal isotope one unit heavier than the element's mean mass m, whether or not it has one, ln β = (K/kT − 3/2)/(m + 1), to first order in the mass. For the first site below at 300 K that is (55.135/25.852 − 1.5)/(16.00 + 1) = 37.22×10⁻³. Between two phases at equilibrium the difference of their 1000 ln β is the vibrational part of the fractionation, per thousand. In the heaviest elements the nucleus's size matters more.

| Element | Atoms | Nearest neighbour (Å) | K at 20 K (meV) | K at 300 K | K at 600 K | Force constant (N/m) | 1000 ln β at 300 K | At 600 K |
| --- | --- | --- | --- | --- | --- | --- | --- | --- |
| O | 1 | 1.924 | 43.846 | 55.135 | 86.384 | 230 | 37.22 | 10.04 |
| O | 1 | 2.095 | 40.233 | 52.345 | 84.763 | 187 | 30.87 | 8.20 |
| O | 1 | 2.029 | 44.323 | 55.605 | 86.689 | 239 | 38.29 | 10.39 |
| O | 1 | 1.998 | 43.388 | 54.710 | 86.131 | 224 | 36.25 | 9.76 |
| O | 1 | 1.995 | 40.857 | 52.861 | 85.061 | 195 | 32.05 | 8.54 |
| O | 1 | 1.917 | 41.885 | 54.274 | 85.968 | 220 | 35.26 | 9.57 |
| O | 1 | 1.959 | 42.266 | 54.535 | 86.116 | 224 | 35.86 | 9.74 |
| O | 1 | 2.010 | 42.043 | 54.081 | 85.815 | 216 | 34.82 | 9.40 |
| O | 1 | 2.077 | 41.898 | 53.538 | 85.447 | 205 | 33.59 | 8.98 |
| O | 1 | 2.030 | 42.356 | 54.442 | 86.036 | 222 | 35.64 | 9.65 |
| O | 1 | 2.045 | 41.166 | 52.998 | 85.127 | 197 | 32.36 | 8.61 |
| O | 1 | 1.954 | 44.213 | 55.869 | 86.891 | 245 | 38.89 | 10.62 |
| O | 1 | 1.973 | 42.786 | 54.449 | 85.999 | 220 | 35.66 | 9.61 |
| O | 1 | 2.078 | 42.884 | 54.005 | 85.693 | 211 | 34.65 | 9.26 |
| O | 1 | 2.058 | 42.233 | 54.197 | 85.874 | 217 | 35.09 | 9.46 |
| O | 1 | 2.077 | 41.659 | 53.267 | 85.281 | 201 | 32.97 | 8.79 |
| O | 1 | 1.991 | 44.446 | 56.159 | 87.094 | 251 | 39.55 | 10.85 |
| O | 1 | 1.981 | 45.147 | 56.916 | 87.569 | 264 | 41.27 | 11.39 |
| O | 1 | 2.051 | 44.045 | 55.523 | 86.667 | 239 | 38.10 | 10.37 |
| O | 1 | 2.067 | 41.035 | 52.976 | 85.129 | 197 | 32.31 | 8.62 |
| O | 1 | 2.030 | 42.379 | 54.488 | 86.065 | 222 | 35.75 | 9.68 |
| O | 1 | 2.034 | 40.979 | 52.876 | 85.058 | 195 | 32.08 | 8.54 |
| O | 1 | 2.010 | 44.728 | 56.417 | 87.234 | 254 | 40.14 | 11.01 |
| O | 1 | 1.597 | 37.800 | 55.327 | 87.374 | 269 | 37.66 | 11.17 |
| Cl | 1 | 2.421 | 16.891 | 41.712 | 79.057 | 85 | 3.11 | 0.80 |
| Cl | 1 | 2.459 | 19.972 | 42.554 | 79.490 | 110 | 4.01 | 1.03 |
| V | 1 | 1.597 | 30.967 | 49.094 | 83.323 | 489 | 7.68 | 2.15 |
| V | 1 | 1.959 | 28.257 | 46.281 | 81.481 | 322 | 5.59 | 1.46 |
| V | 1 | 1.941 | 26.195 | 45.554 | 81.101 | 291 | 5.05 | 1.32 |
| V | 1 | 1.917 | 28.768 | 46.590 | 81.655 | 337 | 5.82 | 1.53 |
| V | 1 | 1.937 | 27.835 | 46.173 | 81.430 | 318 | 5.51 | 1.44 |
| V | 1 | 1.924 | 27.050 | 45.961 | 81.323 | 310 | 5.35 | 1.40 |
| Sn | 1 | 1.997 | 19.669 | 43.036 | 79.782 | 426 | 1.38 | 0.36 |
| Sn | 1 | 2.150 | 10.224 | 39.888 | 78.120 | 107 | 0.36 | 0.09 |
| Sn | 1 | 2.029 | 20.081 | 43.115 | 79.815 | 432 | 1.40 | 0.37 |
| Sn | 1 | 1.999 | 19.800 | 43.123 | 79.831 | 436 | 1.40 | 0.37 |
| Sn | 1 | 2.101 | 11.287 | 40.136 | 78.249 | 131 | 0.44 | 0.11 |
| Sn | 1 | 2.125 | 10.554 | 39.993 | 78.175 | 117 | 0.39 | 0.10 |
| Sn | 1 | 2.012 | 18.115 | 42.477 | 79.480 | 367 | 1.20 | 0.31 |
| Sn | 1 | 2.026 | 20.192 | 43.158 | 79.839 | 436 | 1.42 | 0.37 |
| Sn | 1 | 1.995 | 19.819 | 43.077 | 79.803 | 430 | 1.39 | 0.36 |
| Sn | 1 | 2.108 | 11.412 | 40.127 | 78.243 | 130 | 0.44 | 0.11 |

### Ordering F2-5

The phonons are the learned potential's, from a supercell of 3066 atoms and a mesh of 10×8×4 wave vectors. Distances are those of its static structure, with no thermal expansion.

#### Near contacts

Each row is a set of contacts that symmetry makes equal, in the first shell of its two elements. Two elements are listed if their shortest distance is within 1.25 times the larger of their nearest-neighbour distances. A shell ends at the widest gap in their distances that begins within 1.35 times the shortest. σ² is in Å². The last column is the share of the two atoms' separate motion at 300 K that their moving together removes.

| Pair | Length (Å) | In the primitive cell | σ² at 20 K | σ² at 100 K | σ² at 200 K | σ² at 300 K | σ² at 450 K | σ² at 600 K | Correlation |
| --- | --- | --- | --- | --- | --- | --- | --- | --- | --- |
| Cl–O | 2.755 | 1 | 0.0037 | 0.0039 | 0.0047 | 0.0059 | 0.0080 | 0.0102 | 43% |
| Cl–O | 2.840 | 1 | 0.0047 | 0.0050 | 0.0063 | 0.0081 | 0.0112 | 0.0145 | 34% |
| Cl–O | 2.877 | 1 | 0.0043 | 0.0046 | 0.0057 | 0.0073 | 0.0100 | 0.0128 | 44% |
| Cl–O | 2.924 | 1 | 0.0046 | 0.0050 | 0.0065 | 0.0085 | 0.0118 | 0.0152 | 45% |
| Cl–O | 3.004 | 1 | 0.0045 | 0.0049 | 0.0063 | 0.0083 | 0.0115 | 0.0148 | 42% |
| Cl–O | 3.068 | 1 | 0.0048 | 0.0054 | 0.0073 | 0.0096 | 0.0135 | 0.0176 | 44% |
| Cl–O | 3.095 | 1 | 0.0073 | 0.0084 | 0.0123 | 0.0171 | 0.0246 | 0.0323 | 29% |
| Cl–O | 3.109 | 1 | 0.0050 | 0.0055 | 0.0075 | 0.0099 | 0.0140 | 0.0182 | 31% |
| Cl–O | 3.169 | 1 | 0.0058 | 0.0063 | 0.0084 | 0.0112 | 0.0159 | 0.0207 | 29% |
| Cl–O | 3.172 | 1 | 0.0076 | 0.0092 | 0.0138 | 0.0193 | 0.0280 | 0.0368 | 21% |
| Cl–O | 3.197 | 1 | 0.0050 | 0.0065 | 0.0097 | 0.0133 | 0.0190 | 0.0249 | 14% |
| Cl–O | 3.203 | 1 | 0.0060 | 0.0067 | 0.0092 | 0.0124 | 0.0176 | 0.0230 | 30% |
| Cl–O | 3.208 | 1 | 0.0048 | 0.0055 | 0.0076 | 0.0102 | 0.0144 | 0.0187 | 35% |
| Cl–O | 3.213 | 1 | 0.0053 | 0.0061 | 0.0085 | 0.0114 | 0.0161 | 0.0211 | 23% |
| Cl–O | 3.242 | 1 | 0.0057 | 0.0071 | 0.0107 | 0.0149 | 0.0215 | 0.0283 | 14% |
| Cl–O | 3.267 | 1 | 0.0050 | 0.0058 | 0.0081 | 0.0110 | 0.0155 | 0.0203 | 35% |
| Cl–O | 3.280 | 1 | 0.0056 | 0.0071 | 0.0106 | 0.0146 | 0.0209 | 0.0274 | 13% |
| Cl–O | 3.301 | 1 | 0.0053 | 0.0068 | 0.0101 | 0.0140 | 0.0200 | 0.0262 | 11% |
| V–O | 1.598 | 1 | 0.0014 | 0.0014 | 0.0014 | 0.0014 | 0.0015 | 0.0017 | 89% |
| V–O | 1.783 | 1 | 0.0024 | 0.0024 | 0.0026 | 0.0029 | 0.0036 | 0.0045 | 68% |
| V–O | 1.936 | 1 | 0.0031 | 0.0032 | 0.0037 | 0.0044 | 0.0058 | 0.0073 | 53% |
| V–O | 1.939 | 1 | 0.0027 | 0.0028 | 0.0031 | 0.0036 | 0.0046 | 0.0057 | 56% |
| V–O | 1.946 | 1 | 0.0028 | 0.0029 | 0.0032 | 0.0037 | 0.0048 | 0.0060 | 56% |
| V–O | 1.947 | 1 | 0.0028 | 0.0029 | 0.0031 | 0.0036 | 0.0046 | 0.0057 | 64% |
| V–O | 1.953 | 1 | 0.0029 | 0.0029 | 0.0031 | 0.0037 | 0.0047 | 0.0058 | 63% |
| V–O | 1.973 | 1 | 0.0027 | 0.0027 | 0.0030 | 0.0035 | 0.0044 | 0.0055 | 57% |
| V–O | 1.975 | 1 | 0.0027 | 0.0027 | 0.0030 | 0.0035 | 0.0045 | 0.0055 | 57% |
| V–O | 1.982 | 1 | 0.0030 | 0.0030 | 0.0034 | 0.0040 | 0.0052 | 0.0065 | 53% |
| V–O | 1.983 | 1 | 0.0030 | 0.0030 | 0.0033 | 0.0039 | 0.0051 | 0.0064 | 57% |
| V–O | 1.988 | 1 | 0.0030 | 0.0030 | 0.0034 | 0.0041 | 0.0053 | 0.0067 | 53% |
| V–O | 1.991 | 1 | 0.0030 | 0.0031 | 0.0034 | 0.0040 | 0.0052 | 0.0065 | 58% |
| V–O | 2.002 | 1 | 0.0031 | 0.0031 | 0.0035 | 0.0042 | 0.0054 | 0.0068 | 56% |
| V–O | 2.004 | 1 | 0.0031 | 0.0032 | 0.0035 | 0.0042 | 0.0055 | 0.0069 | 54% |
| V–O | 2.029 | 1 | 0.0033 | 0.0034 | 0.0039 | 0.0047 | 0.0063 | 0.0079 | 47% |
| V–O | 2.034 | 1 | 0.0029 | 0.0030 | 0.0033 | 0.0039 | 0.0050 | 0.0063 | 55% |
| V–O | 2.035 | 1 | 0.0029 | 0.0030 | 0.0033 | 0.0039 | 0.0051 | 0.0064 | 54% |
| V–O | 2.039 | 1 | 0.0030 | 0.0031 | 0.0034 | 0.0041 | 0.0053 | 0.0066 | 55% |
| V–O | 2.040 | 1 | 0.0033 | 0.0034 | 0.0040 | 0.0049 | 0.0065 | 0.0083 | 45% |
| V–O | 2.042 | 1 | 0.0033 | 0.0034 | 0.0038 | 0.0046 | 0.0061 | 0.0078 | 48% |
| V–O | 2.045 | 1 | 0.0030 | 0.0031 | 0.0035 | 0.0042 | 0.0055 | 0.0069 | 65% |
| V–O | 2.045 | 1 | 0.0031 | 0.0032 | 0.0035 | 0.0042 | 0.0055 | 0.0069 | 54% |
| V–O | 2.051 | 1 | 0.0034 | 0.0035 | 0.0040 | 0.0048 | 0.0064 | 0.0081 | 47% |
| V–O | 2.053 | 1 | 0.0031 | 0.0032 | 0.0037 | 0.0044 | 0.0058 | 0.0074 | 66% |
| V–O | 2.054 | 1 | 0.0037 | 0.0038 | 0.0045 | 0.0057 | 0.0076 | 0.0098 | 43% |
| V–O | 2.055 | 1 | 0.0037 | 0.0038 | 0.0045 | 0.0055 | 0.0075 | 0.0096 | 43% |
| V–O | 2.064 | 1 | 0.0033 | 0.0033 | 0.0038 | 0.0046 | 0.0060 | 0.0076 | 49% |
| V–O | 2.077 | 1 | 0.0034 | 0.0035 | 0.0040 | 0.0048 | 0.0064 | 0.0081 | 48% |
| V–O | 2.101 | 1 | 0.0034 | 0.0035 | 0.0040 | 0.0048 | 0.0064 | 0.0081 | 50% |
| V–O | 2.101 | 1 | 0.0034 | 0.0035 | 0.0039 | 0.0048 | 0.0063 | 0.0080 | 50% |
| V–O | 2.125 | 1 | 0.0037 | 0.0037 | 0.0044 | 0.0054 | 0.0073 | 0.0093 | 53% |
| V–O | 2.138 | 1 | 0.0038 | 0.0040 | 0.0047 | 0.0059 | 0.0081 | 0.0103 | 53% |
| Sn–O | 2.001 | 1 | 0.0020 | 0.0020 | 0.0022 | 0.0025 | 0.0031 | 0.0039 | 70% |
| Sn–O | 2.012 | 1 | 0.0021 | 0.0022 | 0.0023 | 0.0026 | 0.0033 | 0.0040 | 69% |
| Sn–O | 2.013 | 1 | 0.0022 | 0.0022 | 0.0024 | 0.0027 | 0.0034 | 0.0042 | 76% |
| Sn–O | 2.017 | 1 | 0.0020 | 0.0021 | 0.0023 | 0.0026 | 0.0033 | 0.0040 | 65% |
| Sn–O | 2.023 | 1 | 0.0021 | 0.0021 | 0.0023 | 0.0027 | 0.0034 | 0.0041 | 64% |
| Sn–O | 2.023 | 1 | 0.0021 | 0.0021 | 0.0023 | 0.0026 | 0.0032 | 0.0040 | 66% |
| Sn–O | 2.025 | 1 | 0.0021 | 0.0021 | 0.0023 | 0.0026 | 0.0033 | 0.0040 | 66% |
| Sn–O | 2.028 | 1 | 0.0021 | 0.0022 | 0.0023 | 0.0026 | 0.0033 | 0.0041 | 65% |
| Sn–O | 2.033 | 1 | 0.0022 | 0.0023 | 0.0024 | 0.0028 | 0.0035 | 0.0043 | 65% |
| Sn–O | 2.036 | 1 | 0.0022 | 0.0023 | 0.0025 | 0.0028 | 0.0036 | 0.0044 | 65% |
| Sn–O | 2.039 | 1 | 0.0022 | 0.0022 | 0.0024 | 0.0028 | 0.0035 | 0.0043 | 64% |
| Sn–O | 2.043 | 1 | 0.0023 | 0.0023 | 0.0025 | 0.0029 | 0.0037 | 0.0046 | 65% |
| Sn–O | 2.044 | 1 | 0.0023 | 0.0023 | 0.0025 | 0.0029 | 0.0037 | 0.0046 | 64% |
| Sn–O | 2.046 | 1 | 0.0023 | 0.0023 | 0.0025 | 0.0029 | 0.0037 | 0.0046 | 64% |
| Sn–O | 2.047 | 1 | 0.0022 | 0.0022 | 0.0025 | 0.0029 | 0.0037 | 0.0045 | 64% |
| Sn–O | 2.048 | 1 | 0.0023 | 0.0024 | 0.0026 | 0.0030 | 0.0038 | 0.0047 | 64% |
| Sn–O | 2.048 | 1 | 0.0022 | 0.0023 | 0.0025 | 0.0029 | 0.0037 | 0.0046 | 64% |
| Sn–O | 2.051 | 1 | 0.0023 | 0.0024 | 0.0026 | 0.0030 | 0.0038 | 0.0047 | 63% |
| Sn–O | 2.053 | 1 | 0.0023 | 0.0024 | 0.0026 | 0.0030 | 0.0038 | 0.0047 | 63% |
| Sn–O | 2.056 | 1 | 0.0023 | 0.0024 | 0.0026 | 0.0030 | 0.0038 | 0.0047 | 61% |
| Sn–O | 2.058 | 1 | 0.0021 | 0.0022 | 0.0025 | 0.0029 | 0.0037 | 0.0046 | 62% |
| Sn–O | 2.059 | 1 | 0.0023 | 0.0024 | 0.0026 | 0.0030 | 0.0038 | 0.0047 | 61% |
| Sn–O | 2.059 | 1 | 0.0023 | 0.0024 | 0.0026 | 0.0030 | 0.0039 | 0.0048 | 61% |
| Sn–O | 2.065 | 1 | 0.0024 | 0.0025 | 0.0027 | 0.0032 | 0.0041 | 0.0051 | 61% |
| Sn–O | 2.065 | 1 | 0.0024 | 0.0024 | 0.0027 | 0.0031 | 0.0040 | 0.0050 | 60% |
| Sn–O | 2.069 | 1 | 0.0025 | 0.0025 | 0.0028 | 0.0032 | 0.0042 | 0.0052 | 60% |
| Sn–O | 2.073 | 1 | 0.0025 | 0.0026 | 0.0028 | 0.0033 | 0.0043 | 0.0054 | 59% |
| Sn–O | 2.073 | 1 | 0.0022 | 0.0023 | 0.0026 | 0.0031 | 0.0040 | 0.0050 | 61% |
| Sn–O | 2.079 | 1 | 0.0025 | 0.0026 | 0.0029 | 0.0034 | 0.0044 | 0.0055 | 59% |
| Sn–O | 2.097 | 1 | 0.0026 | 0.0027 | 0.0030 | 0.0036 | 0.0047 | 0.0059 | 56% |
| Sn–O | 2.105 | 1 | 0.0027 | 0.0027 | 0.0031 | 0.0037 | 0.0048 | 0.0060 | 57% |
| Sn–O | 2.107 | 1 | 0.0027 | 0.0028 | 0.0031 | 0.0038 | 0.0050 | 0.0063 | 56% |
| Sn–O | 2.112 | 1 | 0.0027 | 0.0028 | 0.0032 | 0.0039 | 0.0051 | 0.0064 | 55% |
| Sn–O | 2.122 | 1 | 0.0025 | 0.0027 | 0.0033 | 0.0041 | 0.0054 | 0.0069 | 63% |
| Sn–O | 2.123 | 1 | 0.0026 | 0.0028 | 0.0033 | 0.0041 | 0.0055 | 0.0070 | 64% |
| Sn–O | 2.135 | 1 | 0.0029 | 0.0030 | 0.0036 | 0.0044 | 0.0058 | 0.0074 | 50% |
| Sn–O | 2.142 | 1 | 0.0030 | 0.0031 | 0.0036 | 0.0045 | 0.0060 | 0.0077 | 50% |
| Sn–O | 2.171 | 1 | 0.0029 | 0.0033 | 0.0042 | 0.0054 | 0.0074 | 0.0095 | 59% |
| Sn–O | 2.184 | 1 | 0.0030 | 0.0034 | 0.0045 | 0.0058 | 0.0080 | 0.0103 | 56% |
| Sn–O | 2.195 | 1 | 0.0031 | 0.0035 | 0.0045 | 0.0058 | 0.0080 | 0.0103 | 55% |
| Sn–O | 2.201 | 1 | 0.0032 | 0.0035 | 0.0046 | 0.0059 | 0.0081 | 0.0105 | 48% |
| Sn–O | 2.210 | 1 | 0.0033 | 0.0038 | 0.0050 | 0.0066 | 0.0092 | 0.0119 | 54% |
| Sn–O | 2.226 | 1 | 0.0034 | 0.0040 | 0.0054 | 0.0072 | 0.0100 | 0.0130 | 49% |
| Sn–O | 2.609 | 1 | 0.0047 | 0.0066 | 0.0103 | 0.0145 | 0.0210 | 0.0276 | 3% |
| Sn–O | 2.628 | 1 | 0.0046 | 0.0064 | 0.0100 | 0.0140 | 0.0203 | 0.0267 | 4% |
| V–Cl | 2.468 | 1 | 0.0031 | 0.0034 | 0.0045 | 0.0060 | 0.0086 | 0.0112 | 45% |
| V–Cl | 2.512 | 1 | 0.0034 | 0.0038 | 0.0053 | 0.0072 | 0.0103 | 0.0134 | 39% |
| V–Cl | 2.672 | 1 | 0.0037 | 0.0042 | 0.0061 | 0.0085 | 0.0122 | 0.0160 | 40% |
| V–Cl | 2.996 | 1 | 0.0044 | 0.0063 | 0.0102 | 0.0146 | 0.0214 | 0.0283 | 2% |
| Sn–Cl | 2.433 | 1 | 0.0023 | 0.0024 | 0.0032 | 0.0043 | 0.0060 | 0.0078 | 68% |

Where a shell is narrow, a measurement sees its thermal σ² and the static variance of its lengths added together. By kind, and split at any gap of over 0.2 Å, these are:

| Pair | Contacts in the primitive cell | Mean length (Å) | Static variance (Å²) | Thermal σ² at 20 K (Å²) | At 300 K | Range of lengths (Å) | Range of σ² at 300 K |
| --- | --- | --- | --- | --- | --- | --- | --- |
| Cl–O | 18 | 3.107 | 0.0251 | 0.0053 | 0.0115 | 2.755 to 3.301 | 0.0059 to 0.0193 |
| V–O | 33 | 2.004 | 0.0095 | 0.0031 | 0.0042 | 1.598 to 2.138 | 0.0014 to 0.0059 |
| Sn–O from 2.00 Å | 43 | 2.079 | 0.0034 | 0.0025 | 0.0036 | 2.001 to 2.226 | 0.0025 to 0.0072 |
| Sn–O from 2.61 Å | 2 | 2.619 | 0.0001 | 0.0047 | 0.0142 | 2.609 to 2.628 | 0.0140 to 0.0145 |
| V–Cl from 2.47 Å | 3 | 2.551 | 0.0077 | 0.0034 | 0.0072 | 2.468 to 2.672 | 0.0060 to 0.0085 |
| V–Cl from 3.00 Å | 1 | 2.996 | 0.0000 | 0.0044 | 0.0146 | 2.996 to 2.996 | 0.0146 to 0.0146 |
| Sn–Cl | 1 | 2.433 | 0.0000 | 0.0023 | 0.0043 | 2.433 to 2.433 | 0.0043 to 0.0043 |

#### Pair distribution

Every pair within 13.5 Å adds a Gaussian of variance σ² at its distance. With ρᵢⱼ(r) the pairs of two elements per Å and per atom, each counted from both of its atoms, ρ the atoms per Å³ and w an element's weight, G(r) = Σ wᵢ·wⱼ·ρᵢⱼ(r)/(⟨w⟩²·r) − 4πr·ρ. Here ρ = 1/13.194. For X-rays w is taken as the atomic number, and for neutrons it is the natural element's scattering length in pymatgen's table. That length is negative for V, whose pairs with the other elements give negative peaks. At 300 K, in 1/Å²:

| r (Å) | X-rays | neutrons |
| --- | --- | --- |
| 1.20 | −1.14 | −1.14 |
| 1.30 | −1.24 | −1.24 |
| 1.40 | −1.33 | −1.33 |
| 1.50 | −1.42 | −1.43 |
| 1.60 | −1.39 | −1.55 |
| 1.70 | −1.59 | −1.62 |
| 1.80 | −1.60 | −1.74 |
| 1.90 | −1.03 | −1.65 |
| 2.00 | 3.23 | 3.00 |
| 2.10 | 2.90 | 3.46 |
| 2.20 | −0.75 | −0.47 |
| 2.30 | −1.86 | −1.76 |
| 2.40 | −1.91 | −1.88 |
| 2.50 | −1.89 | −1.35 |
| 2.60 | −1.94 | 0.03 |
| 2.70 | −2.01 | 0.66 |
| 2.80 | −2.07 | 0.88 |
| 2.90 | −1.74 | 2.06 |
| 3.00 | −0.40 | 2.71 |
| 3.10 | 5.15 | 2.87 |
| 3.20 | 1.90 | 0.93 |
| 3.30 | −1.41 | −0.55 |
| 3.40 | −1.43 | −1.44 |
| 3.50 | 0.39 | −1.56 |
| 3.60 | 4.13 | −0.50 |
| 3.70 | 6.23 | 1.19 |
| 3.80 | 4.35 | 0.91 |
| 3.90 | 1.04 | −0.38 |
| 4.00 | −0.22 | −0.37 |
| 4.10 | −1.04 | −0.06 |
| 4.20 | −1.74 | −0.74 |
| 4.30 | −1.99 | −1.53 |
| 4.40 | −1.63 | −1.72 |
| 4.50 | −1.01 | −1.13 |
| 4.60 | −0.83 | −0.69 |
| 4.70 | −0.50 | −0.30 |
| 4.80 | 0.64 | 0.86 |
| 4.90 | 0.72 | 0.89 |
| 5.00 | −0.48 | −0.02 |
| 5.10 | −1.40 | 0.01 |
| 5.20 | −1.88 | 0.81 |
| 5.30 | −1.80 | 1.18 |
| 5.40 | −0.98 | 0.63 |
| 5.50 | −0.54 | 0.73 |
| 5.60 | 0.98 | 1.22 |
| 5.70 | 3.01 | 0.87 |
| 5.80 | 1.74 | −0.11 |
| 5.90 | 0.19 | −0.86 |
| 6.00 | −0.48 | −1.42 |
| 6.10 | −0.62 | −1.32 |
| 6.20 | 0.65 | −0.55 |
| 6.30 | −1.03 | −1.13 |
| 6.40 | −1.38 | −0.92 |
| 6.50 | 0.34 | 0.83 |
| 6.60 | 0.66 | 1.13 |
| 6.70 | −0.91 | 0.19 |
| 6.80 | −1.14 | 0.00 |
| 6.90 | −0.41 | 0.24 |
| 7.00 | −0.02 | 0.22 |
| 7.10 | 0.37 | −0.04 |
| 7.20 | 2.32 | 0.73 |
| 7.30 | 4.05 | 1.69 |
| 7.40 | 1.10 | 0.14 |
| 7.50 | −1.17 | −1.67 |
| 7.60 | −0.65 | −1.82 |
| 7.70 | −0.96 | −0.90 |
| 7.80 | −1.39 | 0.28 |
| 7.90 | −1.52 | 0.84 |
| 8.00 | −1.39 | 0.68 |

#### Kinetic energies and isotopes

An atom's kinetic energy K is half of its share of every mode's energy, and its mean force constant is its mass times its mean square angular frequency. K exceeds the classical 3kT/2 by an amount that, when hot, goes as the force constant over the mass, so among one element's sites the stiffest draws the heavy isotopes most. Modes too soft to count elsewhere are given their classical energy here. For a nominal isotope one unit heavier than the element's mean mass m, whether or not it has one, ln β = (K/kT − 3/2)/(m + 1), to first order in the mass. For the first site below at 300 K that is (53.958/25.852 − 1.5)/(16.00 + 1) = 34.54×10⁻³. Between two phases at equilibrium the difference of their 1000 ln β is the vibrational part of the fractionation, per thousand. In the heaviest elements the nucleus's size matters more.

| Element | Atoms | Nearest neighbour (Å) | K at 20 K (meV) | K at 300 K | K at 600 K | Force constant (N/m) | 1000 ln β at 300 K | At 600 K |
| --- | --- | --- | --- | --- | --- | --- | --- | --- |
| O | 1 | 1.936 | 42.176 | 53.958 | 85.701 | 212 | 34.54 | 9.27 |
| O | 1 | 2.101 | 40.954 | 52.796 | 85.013 | 193 | 31.90 | 8.48 |
| O | 1 | 2.033 | 44.017 | 55.385 | 86.561 | 236 | 37.79 | 10.25 |
| O | 1 | 2.002 | 43.678 | 54.900 | 86.239 | 226 | 36.69 | 9.88 |
| O | 1 | 2.051 | 42.911 | 54.136 | 85.779 | 214 | 34.95 | 9.36 |
| O | 1 | 1.982 | 43.913 | 55.568 | 86.712 | 240 | 38.21 | 10.42 |
| O | 1 | 1.783 | 37.135 | 51.255 | 84.263 | 175 | 28.39 | 7.63 |
| O | 1 | 1.973 | 42.848 | 54.735 | 86.210 | 226 | 36.31 | 9.85 |
| O | 1 | 2.040 | 41.887 | 53.498 | 85.419 | 204 | 33.50 | 8.95 |
| O | 1 | 2.035 | 42.436 | 54.528 | 86.091 | 223 | 35.84 | 9.71 |
| O | 1 | 2.039 | 42.186 | 53.652 | 85.495 | 206 | 33.85 | 9.03 |
| O | 1 | 2.023 | 46.314 | 57.421 | 87.813 | 270 | 42.42 | 11.67 |
| O | 1 | 1.983 | 43.465 | 54.903 | 86.259 | 227 | 36.69 | 9.90 |
| O | 1 | 2.064 | 41.702 | 53.273 | 85.283 | 201 | 32.98 | 8.79 |
| O | 1 | 2.051 | 41.966 | 54.143 | 85.853 | 217 | 34.96 | 9.44 |
| O | 1 | 2.042 | 43.200 | 54.304 | 85.872 | 216 | 35.33 | 9.46 |
| O | 1 | 1.988 | 43.935 | 55.603 | 86.736 | 241 | 38.29 | 10.44 |
| O | 1 | 1.939 | 42.874 | 55.129 | 86.496 | 235 | 37.21 | 10.17 |
| O | 1 | 1.975 | 42.649 | 54.597 | 86.127 | 224 | 36.00 | 9.75 |
| O | 1 | 2.029 | 41.932 | 53.487 | 85.408 | 204 | 33.47 | 8.93 |
| O | 1 | 2.034 | 42.535 | 54.642 | 86.162 | 225 | 36.10 | 9.79 |
| O | 1 | 2.045 | 42.195 | 53.634 | 85.483 | 206 | 33.81 | 9.02 |
| O | 1 | 2.028 | 45.444 | 56.744 | 87.400 | 259 | 40.88 | 11.20 |
| O | 1 | 1.598 | 37.771 | 55.311 | 87.363 | 268 | 37.62 | 11.16 |
| Cl | 1 | 2.433 | 16.810 | 41.654 | 79.026 | 83 | 3.05 | 0.78 |
| Cl | 1 | 2.468 | 19.776 | 42.454 | 79.437 | 107 | 3.90 | 1.00 |
| V | 1 | 1.598 | 31.002 | 49.112 | 83.330 | 490 | 7.70 | 2.15 |
| V | 1 | 1.939 | 27.365 | 45.803 | 81.222 | 301 | 5.23 | 1.37 |
| V | 1 | 1.953 | 25.963 | 45.451 | 81.047 | 287 | 4.97 | 1.30 |
| V | 1 | 1.946 | 27.169 | 45.704 | 81.168 | 296 | 5.16 | 1.35 |
| V | 1 | 1.783 | 28.553 | 46.652 | 81.706 | 342 | 5.86 | 1.55 |
| V | 1 | 1.947 | 26.708 | 45.755 | 81.209 | 300 | 5.20 | 1.36 |
| Sn | 1 | 2.017 | 19.944 | 43.166 | 79.849 | 439 | 1.42 | 0.37 |
| Sn | 1 | 2.184 | 10.401 | 39.908 | 78.129 | 109 | 0.37 | 0.09 |
| Sn | 1 | 2.033 | 20.178 | 43.159 | 79.840 | 437 | 1.42 | 0.37 |
| Sn | 1 | 2.001 | 19.612 | 43.063 | 79.797 | 429 | 1.38 | 0.36 |
| Sn | 1 | 2.123 | 11.131 | 40.083 | 78.221 | 126 | 0.42 | 0.11 |
| Sn | 1 | 2.023 | 20.177 | 43.250 | 79.895 | 448 | 1.45 | 0.38 |
| Sn | 1 | 2.171 | 10.620 | 39.963 | 78.158 | 114 | 0.38 | 0.10 |
| Sn | 1 | 2.013 | 18.218 | 42.519 | 79.503 | 372 | 1.21 | 0.31 |
| Sn | 1 | 2.036 | 19.991 | 43.077 | 79.795 | 428 | 1.39 | 0.36 |
| Sn | 1 | 2.122 | 11.309 | 40.098 | 78.228 | 127 | 0.43 | 0.11 |

### Limits

The motion is harmonic, so the peaks are symmetric. These values have no error bar of their own. The potential has no spins, so magnetic order, its heat capacity and its coupling to the lattice are left out. No separate long-range electric term is added to the phonons, so the splitting of longitudinal from transverse optical modes is missing at Γ and rough near it. A shell ends at the widest gap in its distances that begins within 1.35 times the shortest. For loose contacts a small change of structure can move that end far, so their counts and means can't be compared between polymorphs. The Cl–O contacts stop at 3.268 Å, and the next is at 3.987 Å.

